# Simulated properties of MnSnN6O18, polymorph S2

The nominal charges in MnSnN6O18 are Mn +4, Sn +2, N +5 and O -2. A structure search gave the polymorphs and their orderings their names. “The learned potential” is the interatomic potential of that search. Our DFT code, like VASP, is a plane-wave DFT code. r²SCAN+EpsX is a hybrid whose share of exact exchange is set by the crystal's calculated ε∞. These logs supplement a report on the compound, whose other calculations supply the inputs that aren't derived here.

S2, an ordered state, as relaxed in r²SCAN+rVV10 with no U, in fractional coordinates:
P-1; a 6.800, b 7.324, c 7.487, α 70.5, β 73.5, γ 79.8
Mn 1b 0.000 0.000 0.500
Sn 1e 0.500 0.500 0.000
N 2i 0.262 0.743 0.251
N 2i 0.858 0.292 0.159
N 2i 0.371 0.241 0.412
O 2i 0.746 0.877 0.463
O 2i 0.147 0.843 0.899
O 2i 0.857 0.381 0.683
O 2i 0.770 0.096 0.719
O 2i 0.221 0.532 0.923
O 2i 0.483 0.327 0.450
O 2i 0.371 0.265 0.230
O 2i 0.936 0.280 0.294
O 2i 0.443 0.716 0.136
Mn has 6 O at 2.13–2.20 Å; Sn has 6 O at 2.08–2.09 Å; N has 3 O at 1.21–1.32 Å.
By those neighbours, no two Mn share an anion; no two Sn share an anion; no two N share an anion. All the bonds between cations and anions together form a three-dimensional network.

A calculation below may use another cell or other axes, or relax the structure again.

## Magnetism of MnSnN6O18, polymorph S2

These runs look for the magnetic ground state. They fix a Hubbard U, try several fillings of the open shells, and go on to compare spin orders where there are any to compare.

Starting structure, polymorph S2, as r²SCAN+rVV10 relaxed it
atoms  volume (Å³ an atom)
26     12.914

Our DFT code, linear response in r²SCAN+U, polymorph S2, in a first state, with U in = Mn 4.0 eV, cell repeated 1×1×1
Crystal: 26 atoms, lattice volume = 335.772 Å³
Mn (atom 24 and its equivalents): n₀ = 5.1503, χ₀ = -0.0366 eV⁻¹, χ = -0.0326 eV⁻¹, U = 3.349 eV

Our DFT code, linear response in r²SCAN+U, polymorph S2, in the lowest state of the search below, with U in = Mn 3.35 eV, cell repeated 1×1×1
Crystal: 26 atoms, lattice volume = 335.772 Å³
Mn (atom 24 and its equivalents): n₀ = 5.1570, χ₀ = -0.0398 eV⁻¹, χ = -0.0349 eV⁻¹, U = 3.514 eV

U by element, polymorph S2. The U used comes from the state before the last search, as the mean over that element's sites, and the last column is how far it moves when recalculated in that search's lowest state
element  U used (eV)  from             change (eV)
Mn       3.35         linear response  0.16

Occupation-matrix control in r²SCAN+U, polymorph S2, Mn with 3 electrons: 12 of 12 starts converged, and the lowest 10 end within 1 meV an ion of each other
above lowest (eV an ion)  gap (eV)  moments (μB)
0.0000                    3.04      Mn +4.27

Our DFT code, U-ramping in r²SCAN+U, polymorph S2 (some columns)
ramp step   1: up U = 0.0000 eV  F+E_penalty+E_count = -22452.63208448 eV  (n_scf = 20, accepted)
ramp step   2: up U = 0.2500 eV  F+E_penalty+E_count = -22452.59677780 eV  (n_scf = 9, accepted)
ramp step   3: up U = 0.5000 eV  F+E_penalty+E_count = -22452.56227793 eV  (n_scf = 9, accepted)
ramp step   4: up U = 1.0000 eV  F+E_penalty+E_count = -22452.49556477 eV  (n_scf = 10, accepted)
ramp step   5: up U = 1.5000 eV  F+E_penalty+E_count = -22452.43170106 eV  (n_scf = 10, accepted)
ramp step   6: up U = 2.2500 eV  F+E_penalty+E_count = -22452.34079388 eV  (n_scf = 10, accepted)
ramp step   7: up U = 3.0000 eV  F+E_penalty+E_count = -22452.25522463 eV  (n_scf = 10, accepted)
ramp step   8: up U = 3.3500 eV  F+E_penalty+E_count = -22452.21697448 eV  (n_scf = 9, accepted)

The routes to the ground state at that U, polymorph S2. Each is named for its start, which the run is free to leave. The fillings tried have the nominal charge's count of electrons, or one within an electron of it. Where none of them beat the state that the search began with, an element's lowest filling is that state's
route                          E (eV)        gap (eV)  moments (μB)
lowest of all                  -22452.21697  3.041     Mn +4.27
each element's lowest filling  -22452.21697  3.042     Mn +4.27
Our code's search              -22452.21697  3.041     Mn +4.27
U-ramping                      -22452.21697  3.041     Mn +4.27

The state that goes on, after relaxation of the cell and atoms in r²SCAN+U+D4, polymorph S2
state      atoms  volume (Å³ an atom)  space group  E (eV)        gap (eV)  moments (μB)
filling 1  26     13.279               P-1          -22453.49241  3.299     Mn +4.31

The primitive cell to which the supercells and wavevectors below refer, and its spins, polymorph S2
a =   6.8756   0.0252  -0.0200  (Å; length 6.876)
b =   1.3228   7.2826  -0.0308  (Å; length 7.402)
c =   2.1892   2.1612   6.8852  (Å; length 7.541)
element  fractional position   moment (μB)
Mn       0.0002 0.0004 0.4994  +4.31

Collinear spin orders in r²SCAN+U, polymorph S2: the lowest 14 of 20, each against parallel spins in its own supercell (rows of the matrix on the primitive cell)
supercell    spins  above parallel (meV a primitive cell)  gap (eV)
100/011/002  ud     -0.153                                 3.34
101/010/002  ud     -0.144                                 3.34
100/020/001  ud     -0.115                                 3.33
200/010/001  ud     -0.108                                 3.35
100/011/003  uud    -0.103                                 3.29
100/012/003  uud    -0.103                                 3.32
102/011/003  uud    -0.099                                 3.32
101/010/003  uud    -0.099                                 3.29
101/012/003  uud    -0.099                                 3.32
102/010/003  uud    -0.096                                 3.31
100/030/001  uud    -0.077                                 3.29
110/030/001  uud    -0.077                                 3.30
300/010/001  uud    -0.072                                 3.30
100/010/002  ud     -0.045                                 3.30

The order that is called the lowest from here on, polymorph S2
ud in 100/011/002

Heisenberg fit, E = −Σ J s·s′ over pairs of unit spins within 11.0 Å, polymorph S2: 20 orders, rms energy 0.087 meV, rms miss of an order that is left out 0.001 meV
pair   distance (Å)  pairs a cell  J (meV)  error (meV)
Mn–Mn  6.88–6.88     1             0.002    0.000
Mn–Mn  7.40–7.40     1             -0.002   0.000
Mn–Mn  7.54–7.54     1             -0.019   0.000
Mn–Mn  8.61–8.61     1             -0.002   0.000
Mn–Mn  8.65–8.65     1             -0.002   0.000
Mn–Mn  9.14–9.14     1             -0.053   0.000
Mn–Mn  10.52–10.52   1             -0.000   0.000
Mn–Mn  10.98–10.98   1             -0.000   0.000

Our DFT code, HSE06, polymorph S2, the lowest order, run in supercell 100/011/002
Crystal: 52 atoms, lattice volume = 690.495 Å³
Magnetization: 0.0000 μB (167.0000 up, 167.0000 down)
Absolute magnetization: 10.0362 μB (∫|ρ↑−ρ↓|, with the PAW one-centre terms)
E sigma→0 (E₀):  -44811.716320 eV

Our DFT code, HSE06, polymorph S2, a rival (uu in 100/011/002), run in supercell 100/011/002
Crystal: 52 atoms, lattice volume = 690.495 Å³
Magnetization: 10.0000 μB (172.0000 up, 162.0000 down)
Absolute magnetization: 10.0483 μB (∫|ρ↑−ρ↓|, with the PAW one-centre terms)
E sigma→0 (E₀):  -44811.716082 eV

That rival above the lowest order, polymorph S2. It is the closest among the orders that fit one supercell with the lowest, kept their moments before the hybrid and differ from it in the fitted pairs' alignments. The hybrid's difference is rounded to a hundredth of a meV
functional  meV a primitive cell
r²SCAN+U    0.153
HSE06       0.120
other orders that lie below that rival in r²SCAN+U and weren't run in HSE06: 19, the nearest within 0.009 meV of the lowest

No Monte Carlo for polymorph S2, as the fit doesn't determine the couplings: the orders' rms energy is under a tenth of a meV
range of the orders' energies, a spin, over k_B (K): 1.77

The lowest order after its own relaxation in r²SCAN+U+D4, polymorph S2. A supercell has its own k-mesh, so this energy doesn't compare with the primitive cell's
state         atoms  volume (Å³ an atom)  space group  E (eV)        gap (eV)  moments (μB)
lowest order  52     13.279               P-1          -44906.98501  3.337     Mn +4.31,-4.31



Our DFT code, the lowest of the runs with spin–orbit coupling, polymorph S2. Fully relativistic potentials give this energy a zero of its own
Magnetization: |M| = 0.0000 μB,  M = (+0.0000, +0.0000, +0.0000) μB
E sigma→0 (E₀):  -44880.559301 eV
--- Hubbard shell moments (per corrected site; Tr N in electrons; μ in μ_B) ---
  shell 0 (Mn): Tr N=5.1485  μ_S=(+2.8300, +2.6025, -2.8588)  μ_L=(+0.0001, +0.0001, -0.0002)  μ=(+2.8302, +2.6026, -2.8590)
  shell 1 (Mn): Tr N=5.1485  μ_S=(-2.8300, -2.6025, +2.8588)  μ_L=(-0.0001, -0.0001, +0.0002)  μ=(-2.8302, -2.6026, +2.8590)

Our DFT code, high-frequency dielectric tensor by linear response in HSE06, polymorph S2, and the hybrid's share of exact exchange
  2.333    0.051    0.031
  0.051    2.476    0.009
  0.031    0.009    2.421
3 / trace = 3 / 7.229 = 0.415

On the structure relaxed in r2SCAN+EpsX+D4, polymorph S2 (52 atoms, P-1, 12.9 Å³ an atom). The gaps are between the points of a coarse k-mesh, and so are upper limits
method and order                E (eV)        gap (eV)  net moment (μB)  moments (μB)
r2SCAN+EpsX+D4, lowest order    -44871.04986  7.647     0.0              Mn +4.36,-4.36
r2SCAN+EpsX+D4, parallel spins  -44871.04971  7.536     10.0             Mn +4.36,+4.36
HSE06+D4, lowest order          -44815.99699  4.446     0.0              Mn +4.29,-4.29

The lowest order's own cell after that relaxation, and its moments over 0.3 μB, polymorph S2
a =  -6.8280  -0.0354   0.0103  (Å; length 6.828)
b =  -0.8622   5.0467  -6.8450  (Å; length 8.548)
c =   3.3165  -9.3055  -6.8181  (Å; length 12.003)
element  fractional position   moment (μB)
Mn       0.7498 0.7504 0.7501  +4.36
Mn       0.2497 0.2504 0.2501  -4.36

### Limits

An order is the lowest only among the collinear ones that were tried, and on the one state of the open shells that they started from. Any temperature is for classical spins with fitted couplings. For an open f shell that isn't half filled, those leave out the shell's large anisotropy, and the temperature is no prediction.

## Charges and bonding of MnSnN6O18 in polymorph S2

It is one ordered structure, in space group P-1.

Bader's analysis divides space at the surfaces across which the electron density has no gradient, so that each nucleus has a basin. The basins were found in the density of all electrons, rebuilt from the projector-augmented waves, with the weights of Yu and Trinkle in critic2. The smooth valence density was then added up in them, since a grid can't resolve the cusps at the nuclei.

The cell has 26 atoms, and these vectors in Å, which fix the axes x, y and z and all fractional coordinates: a₁ = (6.8001, 0.0050, -0.0289); a₂ = (1.2872, 7.2101, -0.0071); a₃ = (2.1498, 2.1583, 6.8396). The density is that of r²SCAN+rVV10 in VASP at 600 eV, on a 4×4×4 mesh of k-points, and is tabulated on a grid of 120×128×128 points. A Hubbard U − J of 2.2 eV on the d shell of Mn is added, as calculated in VASP for this composition, chosen within the range tried to match HSE06's moment, and the structure is kept as it was relaxed, without a U and with the relaxation's own spins. The spins are parallel, as in the relaxation, which need not be the lowest order.

```
       N       E                     dE             d eps       ncg     rms          rms(c)
DAV:   1     0.254441625592E+04    0.25444E+04   -0.88379E+04 31466   0.546E+03
DAV:   2     0.229146133744E+03   -0.23153E+04   -0.21411E+04 30888   0.168E+03
DAV:   3    -0.247662421473E+03   -0.47681E+03   -0.45922E+03 31656   0.487E+02
DAV:   4    -0.286391493539E+03   -0.38729E+02   -0.37462E+02 31392   0.127E+02
DAV:   5    -0.289142314919E+03   -0.27508E+01   -0.26403E+01 28200   0.267E+01
DAV:   6    -0.289511644399E+03   -0.36933E+00   -0.35576E+00 24384   0.105E+01    0.492E+01
DAV:   7    -0.215431842873E+03    0.74080E+02   -0.93592E+01 28744   0.877E+01    0.284E+01
DAV:   8    -0.212402005584E+03    0.30298E+01   -0.11310E+01 31248   0.708E+01    0.226E+01
DAV:   9    -0.212137507266E+03    0.26450E+00   -0.47476E+00 30664   0.286E+01    0.136E+01
DAV:  10    -0.212045027716E+03    0.92480E-01   -0.28456E+00 30784   0.292E+01    0.897E+00
DAV:  11    -0.212263686701E+03   -0.21866E+00   -0.13504E+00 29608   0.307E+01    0.233E+00
DAV:  12    -0.212251341614E+03    0.12345E-01   -0.28968E-01 29964   0.730E+00    0.218E+00
DAV:  13    -0.212251891461E+03   -0.54985E-03   -0.32704E-02 29832   0.317E+00    0.144E+00
DAV:  14    -0.212251640064E+03    0.25140E-03   -0.59889E-02 29112   0.660E+00    0.735E-01
DAV:  15    -0.212252170196E+03   -0.53013E-03   -0.61067E-03 29920   0.127E+00    0.306E-01
DAV:  16    -0.212252583327E+03   -0.41313E-03   -0.93020E-04 30314   0.415E-01    0.173E-01
DAV:  17    -0.212252670182E+03   -0.86855E-04   -0.37695E-04 30156   0.190E-01    0.700E-02
DAV:  18    -0.212252637042E+03    0.33140E-04   -0.71477E-05 26160   0.139E-01    0.244E-02
DAV:  19    -0.212252672248E+03   -0.35206E-04   -0.39891E-05 17368   0.160E-01    0.831E-03
DAV:  20    -0.212252679685E+03   -0.74365E-05   -0.97770E-06 13172   0.616E-02
   1 F= -.21225268E+03 E0= -.21225268E+03  d E =-.303093E-33  mag=     4.9999
```

This is critic2's table, with the atoms in order of atomic number. Volumes are in bohr³, each of 0.14818 Å³. The last column has the valence electrons in each basin, and the columns cp, ncp and mult, which label the sites, aren't used. Nor are Pop and Lap, the sums of the whole density and its Laplacian, which the cusps spoil.

```
* Integrated atomic properties
# Integrable properties 1 to 4
# Id   cp   ncp   Name  Z   mult     Volume            Pop             Lap          electrons
  1    1    1      N    7   --   3.64109092E+01  5.99507497E+00  1.07563770E-01  3.99564254E+00
  2    2    2      N    7   --   3.79266666E+01  6.00930491E+00 -7.73635711E-02  4.01354265E+00
  3    3    3      N    7   --   3.83497488E+01  5.99727359E+00  3.63024081E-01  4.00336858E+00
  4    4    1      N    7   --   3.64109092E+01  5.99507497E+00  1.07563770E-01  3.99564254E+00
  5    5    2      N    7   --   3.79266666E+01  6.00930491E+00 -7.73635711E-02  4.01354265E+00
  6    6    3      N    7   --   3.83497488E+01  5.99727359E+00  3.63024081E-01  4.00336858E+00
  7    7    4      O    8   --   1.09153747E+02  8.55945413E+00 -1.53935208E+00  6.57759040E+00
  8    8    5      O    8   --   1.21231547E+02  8.47066872E+00  1.32383910E-01  6.46056461E+00
  9    9    6      O    8   --   1.10858284E+02  8.47249858E+00  2.81427773E+00  6.46526693E+00
  10   10   7      O    8   --   1.05789398E+02  8.57346728E+00 -6.59009213E-02  6.58553693E+00
  11   11   8      O    8   --   1.00347629E+02  8.65870472E+00 -5.12756968E+01  6.66288871E+00
  12   12   4      O    8   --   1.09153747E+02  8.55945413E+00 -1.53935208E+00  6.57759040E+00
  13   13   6      O    8   --   1.10858284E+02  8.47249858E+00  2.81427773E+00  6.46526693E+00
  14   14   8      O    8   --   1.00347629E+02  8.65870472E+00 -5.12756968E+01  6.66288871E+00
  15   15   9      O    8   --   1.08831151E+02  8.46218718E+00  1.82696205E+01  6.46738182E+00
  16   16   10     O    8   --   9.01020995E+01  8.64620421E+00  1.37519698E-01  6.65749900E+00
  17   17   11     O    8   --   9.62272278E+01  8.56211682E+00 -6.11232547E-01  6.57239521E+00
  18   18   7      O    8   --   1.05789398E+02  8.57346728E+00 -6.59009236E-02  6.58553693E+00
  19   19   12     O    8   --   1.08856228E+02  8.63430788E+00 -1.36086354E+00  6.64238813E+00
  20   20   5      O    8   --   1.21231547E+02  8.47066872E+00  1.32383913E-01  6.46056461E+00
  21   21   9      O    8   --   1.08831151E+02  8.46218718E+00  1.82696207E+01  6.46738182E+00
  22   22   12     O    8   --   1.08856228E+02  8.63430788E+00 -1.36086347E+00  6.64238813E+00
  23   23   11     O    8   --   9.62272278E+01  8.56211682E+00 -6.11232547E-01  6.57239521E+00
  24   24   10     O    8   --   9.01020995E+01  8.64620421E+00  1.37519698E-01  6.65749900E+00
  25   25   13     Mn   25  --   6.71727719E+01  3.67120804E+01  3.87562072E+00  1.33562918E+01
  26   26   14     Sn   50  --   7.05565975E+01  2.58023249E+02  6.23364186E+01  1.14355767E+01
------------------------------------------------------------------------------------------------
  Sum                            2.26589864E+03  4.84817855E+02 -1.90569693E-09  1.66999999E+02
```

critic2 took 6.5 s, reading the grids included, with 16 threads (AMD EPYC).

The basins hold 167.000 of the cell's 167 valence electrons, and fill 335.77 of its 335.77 Å³. An atom's charge is the valence count that the calculation gives it, less the electrons N in its basin. Its radius is that of a sphere of the basin's volume.

The moments are sums of VASP's spin density in soft-edged spheres round the atoms, as large as can be without overlapping (radii Mn 0.97 Å). They miss the spin between the spheres, so they can lie below VASP's projected moments.

| Site | Atoms | Fractional position | Valence | N | Charge (e) | Volume (Å³) | Radius (Å) | Moment in a sphere (μB) |
| --- | --- | --- | --- | --- | --- | --- | --- | --- |
| Mn | 1 | 0.000 0.000 0.500 | 15 | 13.356 | +1.644 | 9.95 | 1.33 | +4.27 |
| Sn | 1 | 0.500 0.500 0.000 | 14 | 11.436 | +2.564 | 10.46 | 1.36 | 0.00 |
| N1 | 2 | 0.262 0.743 0.251 | 5 | 3.996 | +1.004 | 5.40 | 1.09 | 0.00, 0.00 |
| N2 | 2 | 0.858 0.292 0.159 | 5 | 4.013 | +0.987 | 5.62 | 1.10 | 0.00, 0.00 |
| N3 | 2 | 0.371 0.241 0.412 | 5 | 4.003 | +0.997 | 5.68 | 1.11 | 0.00, 0.00 |
| O1 | 2 | 0.746 0.877 0.463 | 6 | 6.578 | -0.578 | 16.17 | 1.57 | +0.01, +0.01 |
| O2 | 2 | 0.147 0.843 0.899 | 6 | 6.461 | -0.461 | 17.96 | 1.62 | 0.00, 0.00 |
| O3 | 2 | 0.857 0.381 0.683 | 6 | 6.465 | -0.465 | 16.43 | 1.58 | 0.00, 0.00 |
| O4 | 2 | 0.770 0.096 0.719 | 6 | 6.585 | -0.585 | 15.68 | 1.55 | +0.01, +0.01 |
| O5 | 2 | 0.221 0.532 0.923 | 6 | 6.663 | -0.663 | 14.87 | 1.53 | 0.00, 0.00 |
| O6 | 2 | 0.483 0.327 0.450 | 6 | 6.467 | -0.467 | 16.13 | 1.57 | 0.00, 0.00 |
| O7 | 2 | 0.371 0.265 0.230 | 6 | 6.657 | -0.657 | 13.35 | 1.47 | 0.00, 0.00 |
| O8 | 2 | 0.936 0.280 0.294 | 6 | 6.572 | -0.572 | 14.26 | 1.50 | +0.01, +0.01 |
| O9 | 2 | 0.443 0.716 0.136 | 6 | 6.642 | -0.642 | 16.13 | 1.57 | 0.00, 0.00 |

For an error bar the charges were found again in r²SCAN+U with lighter settings: 500 eV, a 2×2×2 mesh, a grid of 96×108×108 points and no rVV10.

```
* Integrated atomic properties
# Integrable properties 1 to 4
# Id   cp   ncp   Name  Z   mult     Volume            Pop             Lap          electrons
  1    1    1      N    7   --   3.63888414E+01  6.00154504E+00  2.59379484E-01  3.98527034E+00
  2    2    2      N    7   --   3.79552553E+01  5.98050719E+00  6.56874458E-02  4.00234807E+00
  3    3    3      N    7   --   3.82057783E+01  5.97032975E+00  2.52361547E-01  3.98551731E+00
  4    4    1      N    7   --   3.63888414E+01  6.00154504E+00  2.59379484E-01  3.98527034E+00
  5    5    2      N    7   --   3.79552553E+01  5.98050719E+00  6.56874458E-02  4.00234807E+00
  6    6    3      N    7   --   3.82057783E+01  5.97032975E+00  2.52361541E-01  3.98551731E+00
  7    7    4      O    8   --   1.08433654E+02  8.56788657E+00 -7.11686081E+00  6.58506185E+00
  8    8    5      O    8   --   1.21505500E+02  8.59012691E+00  1.99715142E+00  6.46648042E+00
  9    9    6      O    8   --   1.10974935E+02  8.47634878E+00 -4.51772476E+00  6.47037970E+00
  10   10   7      O    8   --   1.05396080E+02  8.58090578E+00 -4.02547172E+00  6.58952096E+00
  11   11   8      O    8   --   9.91705331E+01  8.63902145E+00  1.25972472E+01  6.66195665E+00
  12   12   4      O    8   --   1.08433654E+02  8.56788657E+00 -7.11686081E+00  6.58506185E+00
  13   13   6      O    8   --   1.10974935E+02  8.47634878E+00 -4.51772476E+00  6.47037970E+00
  14   14   8      O    8   --   9.91705331E+01  8.63902145E+00  1.25972472E+01  6.66195665E+00
  15   15   9      O    8   --   1.08832687E+02  8.44284962E+00 -4.22936586E+01  6.47574009E+00
  16   16   10     O    8   --   9.01760984E+01  8.62807899E+00 -1.69784046E+00  6.66014341E+00
  17   17   11     O    8   --   9.61058012E+01  8.60780794E+00  1.33989904E+00  6.57840025E+00
  18   18   7      O    8   --   1.05396080E+02  8.58090578E+00 -4.02547169E+00  6.58952096E+00
  19   19   12     O    8   --   1.08768250E+02  8.60410521E+00 -3.65296983E+01  6.64471195E+00
  20   20   5      O    8   --   1.21505500E+02  8.59012691E+00  1.99715141E+00  6.46648042E+00
  21   21   9      O    8   --   1.08832687E+02  8.44284962E+00 -4.22936591E+01  6.47574009E+00
  22   22   12     O    8   --   1.08768250E+02  8.60410521E+00 -3.65296982E+01  6.64471195E+00
  23   23   11     O    8   --   9.61058012E+01  8.60780794E+00  1.33989904E+00  6.57840025E+00
  24   24   10     O    8   --   9.01760984E+01  8.62807899E+00 -1.69784048E+00  6.66014341E+00
  25   25   13     Mn   25  --   6.71556182E+01  4.78081870E+01  1.39129600E+01  1.33541794E+01
  26   26   14     Sn   50  --   7.06228772E+01  4.18870188E+02  1.45528258E+02  1.14339100E+01
  27    --   --    ??   --  --   1.01575504E+00  1.99447224E-04 -4.39196127E-02  1.94386292E-04
  28    --   --    ??   --  --   1.01575504E+00  1.99447224E-04 -4.39196127E-02  1.94386292E-04
  29    --   --    ??   --  --   4.09123849E-01  8.68819988E-05 -3.13250886E-02  8.56625549E-05
  30    --   --    ??   --  --   4.09123849E-01  8.68819988E-05 -3.13250886E-02  8.56625549E-05
  31    --   --    ??   --  --   7.21781530E-01  1.48870018E-04  2.41645193E-02  1.46456099E-04
  32    --   --    ??   --  --   7.21781530E-01  1.48870018E-04  2.41645193E-02  1.46456099E-04
------------------------------------------------------------------------------------------------
  Sum                            2.26589864E+03  6.56858272E+02 -1.57595881E-09  1.67000004E+02
```

critic2 took 9.6 s, reading the grids included, with 16 threads (AMD EPYC).

Then they were found with those settings in the hybrid HSE06, with no U.

```
       N       E                     dE             d eps       ncg     rms          rms(c)
DAV:   1    -0.219799659407E+03   -0.21980E+03   -0.22273E+00  5052   0.156E+01    0.102E+00
DAV:   2    -0.219844536528E+03   -0.44877E-01   -0.30070E-01  6012   0.488E+00    0.784E-01
DAV:   3    -0.219844985056E+03   -0.44853E-03   -0.42612E-02  5844   0.162E+00    0.564E-01
DAV:   4    -0.219844532009E+03    0.45305E-03   -0.82154E-03  5236   0.832E-01    0.406E-01
DAV:   5    -0.219844088576E+03    0.44343E-03   -0.87282E-04  2268   0.502E-01    0.296E-01
DAV:   6    -0.219843816868E+03    0.27171E-03   -0.54437E-04  2236   0.436E-01    0.219E-01
DAV:   7    -0.219843683275E+03    0.13359E-03   -0.40102E-04  2024   0.438E-01    0.161E-01
DAV:   8    -0.219843629107E+03    0.54168E-04   -0.38184E-04  1864   0.425E-01    0.120E-01
DAV:   9    -0.219843616767E+03    0.12340E-04   -0.35218E-04  1752   0.422E-01    0.868E-02
DAV:  10    -0.219843627470E+03   -0.10703E-04   -0.33565E-04  1772   0.397E-01    0.641E-02
DAV:  11    -0.219843644874E+03   -0.17404E-04   -0.28125E-04  1704   0.395E-01    0.458E-02
DAV:  12    -0.219843667092E+03   -0.22218E-04   -0.26799E-04  1736   0.338E-01    0.339E-02
DAV:  13    -0.219843686648E+03   -0.19556E-04   -0.21527E-04  1664   0.345E-01    0.240E-02
DAV:  14    -0.219843705019E+03   -0.18371E-04   -0.19164E-04  1704   0.287E-01
   1 F= -.21984371E+03 E0= -.21984371E+03  d E =-.661042E-91  mag=     5.0000
```

```
* Integrated atomic properties
# Integrable properties 1 to 4
# Id   cp   ncp   Name  Z   mult     Volume            Pop             Lap          electrons
  1    1    1      N    7   --   3.60466153E+01  5.98929592E+00  2.93083934E-01  3.97299796E+00
  2    2    2      N    7   --   3.76124694E+01  5.96924102E+00  1.59258080E-01  3.99096231E+00
  3    3    3      N    7   --   3.78488560E+01  5.95874381E+00  2.27300974E-01  3.97382847E+00
  4    4    1      N    7   --   3.60466530E+01  5.98929393E+00  2.93068561E-01  3.97299351E+00
  5    5    2      N    7   --   3.76123517E+01  5.96924643E+00  1.59299937E-01  3.99096867E+00
  6    6    3      N    7   --   3.78488174E+01  5.95874518E+00  2.27369068E-01  3.97383076E+00
  7    7    4      O    8   --   1.08662126E+02  8.57399600E+00 -6.92637962E+00  6.59120820E+00
  8    8    5      O    8   --   1.21755624E+02  8.59112298E+00  1.92367186E+00  6.46756150E+00
  9    9    6      O    8   --   1.11087933E+02  8.47774678E+00 -5.42969218E+00  6.47198889E+00
  10   10   7      O    8   --   1.05451333E+02  8.58581502E+00 -3.96883139E+00  6.59464627E+00
  11   11   8      O    8   --   9.92920485E+01  8.64888807E+00 -8.18385084E+00  6.67170829E+00
  12   12   4      O    8   --   1.08662166E+02  8.57399720E+00 -6.92645823E+00  6.59120927E+00
  13   13   6      O    8   --   1.11087936E+02  8.47774754E+00 -5.42950415E+00  6.47199008E+00
  14   14   8      O    8   --   9.92920521E+01  8.64888975E+00 -8.17923016E+00  6.67170899E+00
  15   15   9      O    8   --   1.08848043E+02  8.44409164E+00 -4.06527356E+01  6.47697466E+00
  16   16   10     O    8   --   9.03581105E+01  8.63920952E+00 -1.50205818E+00  6.67107476E+00
  17   17   11     O    8   --   9.61295254E+01  8.61197467E+00  1.42894527E+00  6.58266641E+00
  18   18   7      O    8   --   1.05451174E+02  8.58580798E+00 -3.96894675E+00  6.59464049E+00
  19   19   12     O    8   --   1.09101732E+02  8.61602211E+00 -3.48557139E+01  6.65667139E+00
  20   20   5      O    8   --   1.21755667E+02  8.59112508E+00  1.92332788E+00  6.46756329E+00
  21   21   9      O    8   --   1.08848089E+02  8.44408873E+00 -4.06529514E+01  6.47697180E+00
  22   22   12     O    8   --   1.09101743E+02  8.61602199E+00 -3.48582837E+01  6.65667118E+00
  23   23   11     O    8   --   9.61294279E+01  8.61196965E+00  1.42890736E+00  6.58266264E+00
  24   24   10     O    8   --   9.03581460E+01  8.63921049E+00 -1.50206027E+00  6.67107630E+00
  25   25   13     Mn   25  --   6.72354609E+01  4.78084199E+01  1.31438724E+01  1.33533466E+01
  26   26   14     Sn   50  --   6.99222503E+01  4.18826166E+02  1.81913634E+02  1.14012310E+01
  27    --   --    ??   --  --   1.02656247E+00  1.94852300E-04 -4.58663825E-02  1.94915666E-04
  28    --   --    ??   --  --   1.02656899E+00  1.94854321E-04 -4.58683276E-02  1.94918880E-04
  29    --   --    ??   --  --   4.24310663E-01  8.66055913E-05 -3.34806357E-02  8.68723238E-05
  30    --   --    ??   --  --   4.24312931E-01  8.66052217E-05 -3.34804148E-02  8.68721820E-05
  31    --   --    ??   --  --   7.25268835E-01  1.43315079E-04  3.68260294E-02  1.43556086E-04
  32    --   --    ??   --  --   7.25268151E-01  1.43313834E-04  3.68267622E-02  1.43554148E-04
------------------------------------------------------------------------------------------------
  Sum                            2.26589864E+03  6.56847727E+02 -9.29007857E-10  1.67000004E+02
```

The error bar is the root of the sum of the squares of the two changes in each element's mean. It covers the settings and the choice between these two functionals, and not the choice of how to divide space.

| Element | First run (e) | Lighter settings (e) | HSE06 (e) | ± |
| --- | --- | --- | --- | --- |
| Mn | +1.644 | +1.646 | +1.647 | 0.002 |
| Sn | +2.564 | +2.566 | +2.599 | 0.033 |
| N | +0.996 | +1.009 | +1.021 | 0.018 |
| O | -0.566 | -0.570 | -0.576 | 0.007 |

Hirshfeld's rule divides space otherwise. It shares the density at each point among the atoms in proportion to their free, neutral densities, and usually gives smaller charges. Here it was applied to the smooth valence density of the first run.

```
* Integrated atomic properties
# Integrable properties 1 to 4
# Id   cp   ncp   Name  Z   mult     Volume            Pop             Lap          electrons
  1    1    1      N    7   --   6.54285287E+01  6.71215630E+00  2.14954566E+00  4.71871204E+00
  2    2    2      N    7   --   6.46850699E+01  6.71194652E+00  2.10392451E+00  4.72217353E+00
  3    3    3      N    7   --   6.68924510E+01  6.70735952E+00  2.13151972E+00  4.71943768E+00
  4    4    1      N    7   --   6.54285287E+01  6.71215630E+00  2.14954566E+00  4.71871204E+00
  5    5    2      N    7   --   6.46850699E+01  6.71194652E+00  2.10392451E+00  4.72217353E+00
  6    6    3      N    7   --   6.68924510E+01  6.70735952E+00  2.13151972E+00  4.71943768E+00
  7    7    4      O    8   --   8.47852567E+01  8.12734381E+00 -1.34940173E+00  6.14426191E+00
  8    8    5      O    8   --   1.02052693E+02  8.15015977E+00 -1.02039921E+00  6.13754305E+00
  9    9    6      O    8   --   9.41333739E+01  8.15563273E+00 -1.00618378E+00  6.14588476E+00
  10   10   7      O    8   --   8.23502458E+01  8.13029399E+00 -1.35989810E+00  6.14137283E+00
  11   11   8      O    8   --   7.79424793E+01  8.17147107E+00 -1.45799471E+00  6.17215377E+00
  12   12   4      O    8   --   8.47852567E+01  8.12734381E+00 -1.34940173E+00  6.14426191E+00
  13   13   6      O    8   --   9.41333739E+01  8.15563273E+00 -1.00618378E+00  6.14588476E+00
  14   14   8      O    8   --   7.79424793E+01  8.17147107E+00 -1.45799471E+00  6.17215377E+00
  15   15   9      O    8   --   9.15081063E+01  8.14632065E+00 -9.98132540E-01  6.14895334E+00
  16   16   10     O    8   --   7.10436003E+01  8.15310664E+00 -1.49014349E+00  6.16097757E+00
  17   17   11     O    8   --   7.66350660E+01  8.12986843E+00 -1.34064050E+00  6.13900926E+00
  18   18   7      O    8   --   8.23502458E+01  8.13029399E+00 -1.35989810E+00  6.14137283E+00
  19   19   12     O    8   --   8.62251160E+01  8.15332373E+00 -1.42111916E+00  6.15784179E+00
  20   20   5      O    8   --   1.02052693E+02  8.15015977E+00 -1.02039921E+00  6.13754305E+00
  21   21   9      O    8   --   9.15081063E+01  8.14632065E+00 -9.98132540E-01  6.14895334E+00
  22   22   12     O    8   --   8.62251160E+01  8.15332373E+00 -1.42111916E+00  6.15784179E+00
  23   23   11     O    8   --   7.66350660E+01  8.12986843E+00 -1.34064050E+00  6.13900926E+00
  24   24   10     O    8   --   7.10436003E+01  8.15310664E+00 -1.49014349E+00  6.16097757E+00
  25   25   13     Mn   25  --   1.59276349E+02  3.80019797E+01  4.35816188E+00  1.46393436E+01
  26   26   14     Sn   50  --   1.79258320E+02  2.59917909E+02  5.75968476E+00  1.33440129E+01
------------------------------------------------------------------------------------------------
  Sum                            2.26589864E+03  4.84817855E+02 -4.80092144E-09  1.66999999E+02
```

critic2 took 11.3 s, reading the grids included, with 16 threads (AMD EPYC).

| Element | Valence | Mean N | Hirshfeld charge (e) | Bader charge (e) |
| --- | --- | --- | --- | --- |
| Mn | 15 | 14.639 | +0.361 | +1.644 |
| Sn | 14 | 13.344 | +0.656 | +2.564 |
| N | 5 | 4.720 | +0.280 | +0.996 |
| O | 6 | 6.150 | -0.150 | -0.566 |

The nominal charges are oxidation states that were assumed with the composition, and not calculated, so they need not be this structure's. Against them the mean Bader charges are Mn +1.64 for +4 (41%), Sn +2.56 for +2 (128%), N +1.00 for +5 (20%) and O -0.57 for -2 (28%).

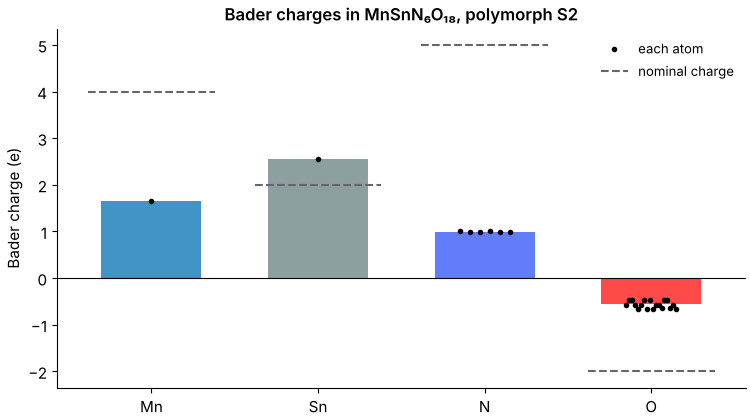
The Bader charge of each atom (dots) and each element's mean (bars), with the assumed nominal charges (dashed).

Neighbours are pairs with no third atom in the sphere that they span, and within 1.2 times either atom's nearest distance, with each distance scaled by the two covalent radii. A contact with under a fifth of the density of the densest one between the same elements is left out, as is one whose line dips twice. Along each pair's straight line the density of all electrons was interpolated, and its least value found. That lies close to the bond critical point of an unbent bond. It is low where closed shells touch, and higher where electrons are shared. Its place divides the distance into two radii.

| Pair | Distance (Å) | In the cell | Least density (e/Å³) | First radius (Å) | Second radius (Å) |
| --- | --- | --- | --- | --- | --- |
| N2–O2 | 1.208 | 2 | 3.648 | 0.57 | 0.64 |
| N3–O6 | 1.208 | 2 | 3.657 | 0.57 | 0.64 |
| N1–O3 | 1.209 | 2 | 3.643 | 0.57 | 0.64 |
| N1–O4 | 1.241 | 2 | 3.367 | 0.58 | 0.66 |
| N2–O8 | 1.241 | 2 | 3.366 | 0.58 | 0.66 |
| N3–O1 | 1.241 | 2 | 3.365 | 0.58 | 0.66 |
| N1–O9 | 1.312 | 2 | 2.830 | 0.62 | 0.70 |
| N3–O7 | 1.317 | 2 | 2.791 | 0.62 | 0.70 |
| N2–O5 | 1.319 | 2 | 2.783 | 0.62 | 0.70 |
| Sn–O9 | 2.083 | 2 | 0.649 | 1.06 | 1.02 |
| Sn–O5 | 2.090 | 2 | 0.631 | 1.07 | 1.02 |
| Sn–O7 | 2.094 | 2 | 0.627 | 1.07 | 1.03 |
| Mn–O4 | 2.135 | 2 | 0.398 | 1.05 | 1.09 |
| Mn–O8 | 2.175 | 2 | 0.371 | 1.07 | 1.11 |
| Mn–O1 | 2.203 | 2 | 0.341 | 1.08 | 1.12 |

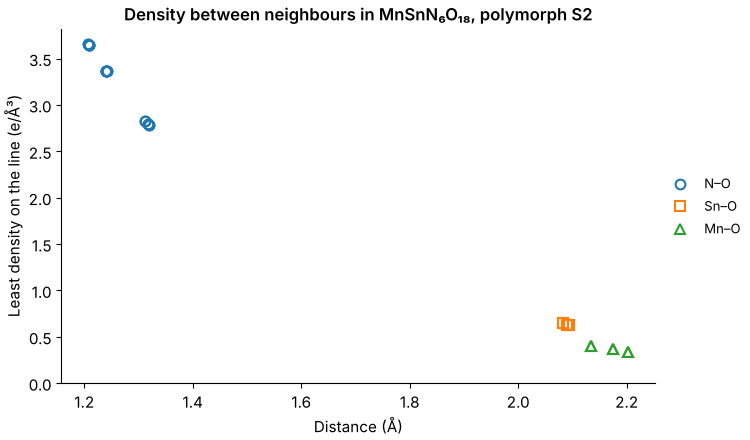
The least electron density on the straight line between each pair of neighbours, against their distance.

This is the density in e/Å³ along the densest contact of each pair of elements, against the share of the way from the first atom to the second.

| Share | N–O, 1.21 Å | Sn–O, 2.08 Å | Mn–O, 2.13 Å |
| --- | --- | --- | --- |
| 0.15 | 16.3 | 31.7 | 20.5 |
| 0.20 | 6.72 | 20.7 | 12.3 |
| 0.25 | 4.68 | 10.9 | 6.07 |
| 0.30 | 4.16 | 5.09 | 2.82 |
| 0.35 | 3.91 | 2.37 | 1.33 |
| 0.40 | 3.75 | 1.22 | 0.696 |
| 0.45 | 3.67 | 0.776 | 0.449 |
| 0.50 | 3.67 | 0.651 | 0.399 |
| 0.55 | 3.8 | 0.698 | 0.472 |
| 0.60 | 4.03 | 0.885 | 0.665 |
| 0.65 | 4.38 | 1.26 | 1.03 |
| 0.70 | 4.84 | 1.88 | 1.66 |
| 0.75 | 5.46 | 2.88 | 2.7 |
| 0.80 | 7.05 | 4.36 | 4.3 |
| 0.85 | 15.1 | 6.25 | 6.39 |

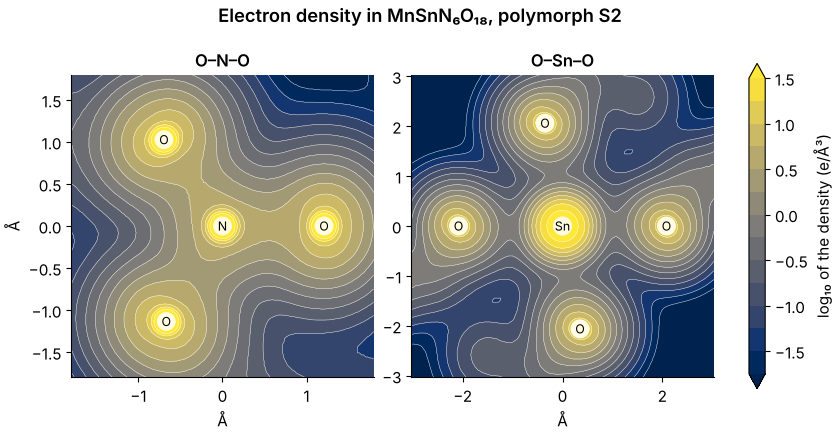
The density of all electrons in planes through O–N–O and O–Sn–O, with contours a quarter of a decade apart. Atoms within 0.35 Å of a plane are labelled.

The electron localisation function, ELF, is near 1 where electrons pair, 0.5 in a uniform gas, and near 0 between closed shells. It was found from the smooth valence orbitals, as the mean of the two spins', on a grid of 42×48×48 points, so it is only qualitative near a nucleus, and means nothing inside the cores. These are its values along the same lines.

| Share | N–O | Sn–O | Mn–O |
| --- | --- | --- | --- |
| 0.25 | 0.58 | 0.05 | 0.71 |
| 0.30 | 0.72 | 0.12 | 0.60 |
| 0.35 | 0.81 | 0.20 | 0.35 |
| 0.40 | 0.85 | 0.24 | 0.15 |
| 0.45 | 0.86 | 0.24 | 0.09 |
| 0.50 | 0.84 | 0.28 | 0.15 |
| 0.55 | 0.81 | 0.44 | 0.38 |
| 0.60 | 0.74 | 0.67 | 0.64 |
| 0.65 | 0.65 | 0.82 | 0.82 |
| 0.70 | 0.53 | 0.86 | 0.88 |
| 0.75 | 0.41 | 0.85 | 0.88 |

| Pair | Mean ELF where the density is least |
| --- | --- |
| N–O | 0.85 |
| Sn–O | 0.29 |
| Mn–O | 0.13 |

Its maxima above 0.6 that lie over 0.45 Å from every nucleus mark bonding pairs, lone pairs, or the closed outer shell of an anion or a cation. One this close to a heavy atom can lie inside its core. In a void with almost no density the function is unreliable. Those over 0.5 Å beyond the nearest atom's covalent radius aren't listed. This is the highest beside each site.

| Nearest site | ELF | Fractional position | Distance (Å) | Next nearest | Its distance (Å) |
| --- | --- | --- | --- | --- | --- |
| O2 | 0.93 | 0.095 0.917 0.854 | 0.64 | N2 | 1.53 |
| O3 | 0.93 | 0.929 0.354 0.625 | 0.60 | N1 | 1.50 |
| O8 | 0.93 | 0.071 0.646 0.688 | 0.59 | N2 | 1.58 |
| O6 | 0.93 | 0.476 0.292 0.542 | 0.64 | N3 | 1.52 |
| O4 | 0.92 | 0.310 0.938 0.250 | 0.59 | N1 | 1.51 |
| O5 | 0.92 | 0.786 0.521 0.125 | 0.62 | N2 | 1.62 |
| O1 | 0.92 | 0.738 0.875 0.375 | 0.68 | N3 | 1.57 |
| O9 | 0.92 | 0.524 0.208 0.896 | 0.58 | N1 | 1.57 |
| O7 | 0.92 | 0.310 0.208 0.229 | 0.65 | N3 | 1.64 |
| N1 | 0.86 | 0.762 0.188 0.729 | 0.56 | O4 | 0.69 |
| N2 | 0.85 | 0.095 0.708 0.792 | 0.55 | O8 | 0.71 |
| N3 | 0.85 | 0.381 0.250 0.333 | 0.56 | O7 | 0.76 |
| Mn | 0.72 | 0.952 0.979 0.479 | 0.46 | O1 | 1.75 |

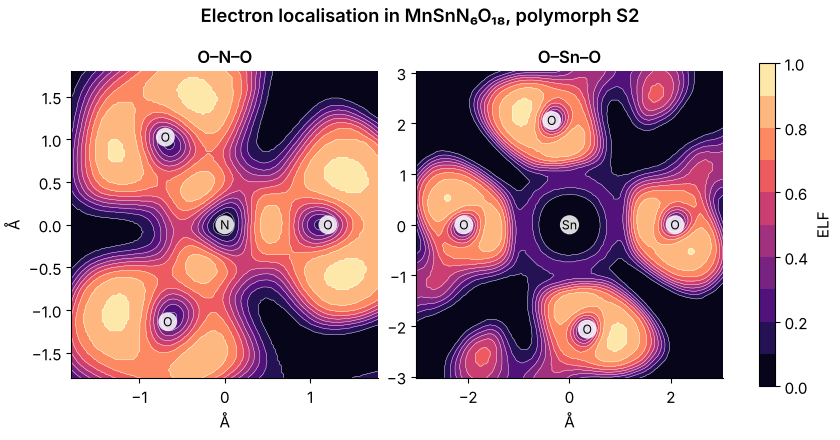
The electron localisation function of the valence electrons in planes through O–N–O and O–Sn–O. Atoms within 0.35 Å of a plane are labelled, and values inside their cores mean nothing. Any specks or ragged edges where the density is low are numerical noise.

VASP averages an electron's electrostatic energy in the smooth density over a small sphere round each nucleus. Between atoms of one element, a lower energy tends to bind the core electrons more tightly. It isn't a core level, which also feels exchange and correlation, and the true shape of the atom's own shells inside its sphere. So calculated core levels can split by more or less. These are VASP's values in eV, with the atoms in order of atomic number.

```
 average (electrostatic) potential at core
       1-131.6331       2-131.7224       3-131.7597       4-131.6331       5-131.7224
       6-131.7597       7-124.0243       8-123.9426       9-123.8215      10-123.9298
      11-124.1690      12-124.0243      13-123.8215      14-124.1690      15-123.9147
      16-124.2735      17-124.0343      18-123.9298      19-124.1765      20-123.9426
      21-123.9147      22-124.1765      23-124.0343      24-124.2735      25 -96.6033
      26 -85.6940
```

| Site | Energy at the core (eV) | Below the element's mean (eV) | Madelung potential of the Bader charges (V) | Of the nominal charges (V) |
| --- | --- | --- | --- | --- |
| Mn | -96.603 | 0.00 | -14.10 | -32.64 |
| Sn | -85.694 | 0.00 | -19.92 | -25.60 |
| N1 | -131.633 | -0.07 | -15.03 | -65.96 |
| N2 | -131.722 | +0.02 | -14.54 | -64.69 |
| N3 | -131.760 | +0.05 | -14.74 | -63.72 |
| O1 | -124.024 | -0.01 | +9.11 | +40.55 |
| O2 | -123.943 | -0.09 | +7.30 | +36.93 |
| O3 | -123.822 | -0.21 | +7.32 | +35.96 |
| O4 | -123.930 | -0.10 | +9.12 | +38.96 |
| O5 | -124.169 | +0.14 | +11.14 | +31.57 |
| O6 | -123.915 | -0.12 | +7.35 | +37.52 |
| O7 | -124.273 | +0.24 | +11.42 | +32.60 |
| O8 | -124.034 | 0.00 | +9.06 | +39.08 |
| O9 | -124.177 | +0.14 | +10.82 | +30.34 |

The Madelung potentials are Ewald sums over point charges at the other nuclei. A higher one binds electrons more tightly, but it leaves out the atom's own charge and the shapes of its neighbours, so it need not follow small shifts. Their energy, E = ½ Σ qV, is -4.97 eV per atom with the Bader charges and -65.76 with the nominal ones.

## Thermal expansion and heat capacity of polymorph S2

The phonons here are calculated in the learned interatomic potential that was used for the structure search.

A harmonic crystal doesn't expand. A real one does because its frequencies change with strain, so that straining it can lower the phonons' free energy at the cost of some elastic energy. Two routes are taken. The first expands to first order about the static structure, which gives every direction. The second finds the least of the free energy over several volumes, which also gives the bulk modulus against temperature, but it keeps the static shape of the cell at each volume. Neither includes the change of frequency that the phonons' own amplitudes bring.

### Polymorph S2

The structure (P-1, 26 atoms) was taken from DFT and relaxed again in the learned potential, since phonons need a structure at rest in the forces that are used. Its volume went from 12.914 to 12.901 Å³ per atom, a change of −0.1%, and the furthest that an atom moved within the cell was 0.061 Å. The conventional cell is then a = 6.798, b = 7.323 and c = 7.498 Å, with α = 70.5°, β = 73.1° and γ = 79.9°.

The force constants come from moving each of the 26 atoms of the primitive cell by ±0.02 Å along three axes, in a supercell of 2964 atoms whose shortest repeat is 36.0 Å. On a mesh of 8×8×8 wave vectors, which avoids Γ, the frequencies reach 48.98 THz and average 17.18 THz. The lowest is 0.12 THz, so none on this mesh is imaginary.

The softest interpolated modes were calculated again in supercells that hold their wave vectors, which are given in the conventional cell's reciprocal axes.

| q | Atoms in the supercell | Lowest mode as interpolated (THz) | Calculated directly (THz) |
| --- | --- | --- | --- |
| (1/8, 0, 1/8) | 208 | 0.12i | 0.36 |

The mesh's modes are spread as follows, per atom of the crystal. Each mode is divided among the elements by their shares of its kinetic energy.

| Frequency (THz) | All | N | O | Mn | Sn |
| --- | --- | --- | --- | --- | --- |
| 0.00 to 1.63 | 0.1351 | 0.0184 | 0.0897 | 0.0096 | 0.0174 |
| 1.63 to 3.27 | 0.3453 | 0.0408 | 0.2579 | 0.0263 | 0.0202 |
| 3.27 to 4.90 | 0.4324 | 0.0378 | 0.3543 | 0.0153 | 0.0251 |
| 4.90 to 6.53 | 0.3027 | 0.0291 | 0.2382 | 0.0188 | 0.0166 |
| 6.53 to 8.16 | 0.1692 | 0.0131 | 0.1064 | 0.0399 | 0.0098 |
| 8.16 to 9.80 | 0.0385 | 0.0033 | 0.0344 | 0.0008 | 0.0000 |
| 9.80 to 11.43 | 0.0769 | 0.0060 | 0.0593 | 0.0019 | 0.0098 |
| 11.43 to 13.06 | 0.1154 | 0.0097 | 0.0884 | 0.0024 | 0.0149 |
| 19.60 to 21.23 | 0.0769 | 0.0081 | 0.0687 | 0.0000 | 0.0001 |
| 21.23 to 22.86 | 0.2308 | 0.0203 | 0.2100 | 0.0001 | 0.0003 |
| 22.86 to 24.49 | 0.3456 | 0.1530 | 0.1915 | 0.0001 | 0.0009 |
| 24.49 to 26.13 | 0.0391 | 0.0246 | 0.0144 | 0.0000 | 0.0001 |
| 29.39 to 31.03 | 0.0984 | 0.0181 | 0.0803 | 0.0001 | 0.0000 |
| 31.03 to 32.66 | 0.1324 | 0.0156 | 0.1167 | 0.0001 | 0.0000 |
| 37.56 to 39.19 | 0.0518 | 0.0297 | 0.0221 | 0.0000 | 0.0000 |
| 39.19 to 40.82 | 0.1322 | 0.0791 | 0.0529 | 0.0000 | 0.0001 |
| 40.82 to 42.46 | 0.0467 | 0.0296 | 0.0172 | 0.0000 | 0.0000 |
| 45.72 to 47.35 | 0.0789 | 0.0531 | 0.0258 | 0.0000 | 0.0000 |
| 47.35 to 48.99 | 0.1519 | 0.1029 | 0.0489 | 0.0000 | 0.0000 |

#### Heat capacity and entropy

With x = hν/kT, a mode adds k·x²eˣ/(eˣ − 1)² to the heat capacity, k[x/(eˣ − 1) − ln(1 − e⁻ˣ)] to the entropy, and hν/2 + kT ln(1 − e⁻ˣ) to the free energy. These are averaged over the mesh, and given per atom. The mean square frequency is 512.85 THz², which corresponds to a Debye temperature of (h/k)·√(5⟨ν²⟩/3) = 1403 K.

| T (K) | Free energy (meV) | Energy (meV) | Entropy (k) | Cv (k) | Cv (J/(g K)) |
| --- | --- | --- | --- | --- | --- |
| 0 | 106.59 | 106.59 | 0.0000 | 0.0000 | 0.0000 |
| 30 | 106.51 | 106.80 | 0.1125 | 0.2448 | 0.0970 |
| 40 | 106.37 | 107.07 | 0.2027 | 0.3898 | 0.1544 |
| 50 | 106.15 | 107.47 | 0.3050 | 0.5306 | 0.2102 |
| 75 | 105.20 | 108.94 | 0.5785 | 0.8223 | 0.3258 |
| 100 | 103.67 | 110.95 | 0.8450 | 1.0281 | 0.4073 |
| 125 | 101.58 | 113.33 | 1.0912 | 1.1770 | 0.4663 |
| 150 | 98.98 | 116.00 | 1.3166 | 1.2947 | 0.5129 |
| 200 | 92.42 | 122.01 | 1.7166 | 1.4899 | 0.5903 |
| 250 | 84.26 | 128.81 | 2.0679 | 1.6625 | 0.6586 |
| 300 | 74.65 | 136.31 | 2.3851 | 1.8192 | 0.7207 |
| 350 | 63.74 | 144.46 | 2.6763 | 1.9596 | 0.7763 |
| 400 | 51.62 | 153.17 | 2.9462 | 2.0834 | 0.8254 |
| 450 | 38.38 | 162.39 | 3.1980 | 2.1916 | 0.8682 |
| 500 | 24.09 | 172.04 | 3.4339 | 2.2854 | 0.9054 |
| 600 | −7.40 | 192.42 | 3.8645 | 2.4362 | 0.9651 |
| 700 | −42.39 | 213.92 | 4.2489 | 2.5485 | 1.0096 |
| 800 | −80.52 | 236.26 | 4.5950 | 2.6328 | 1.0430 |
| 900 | −121.49 | 259.23 | 4.9090 | 2.6969 | 1.0684 |
| 1000 | −165.04 | 282.70 | 5.1958 | 2.7464 | 1.0880 |

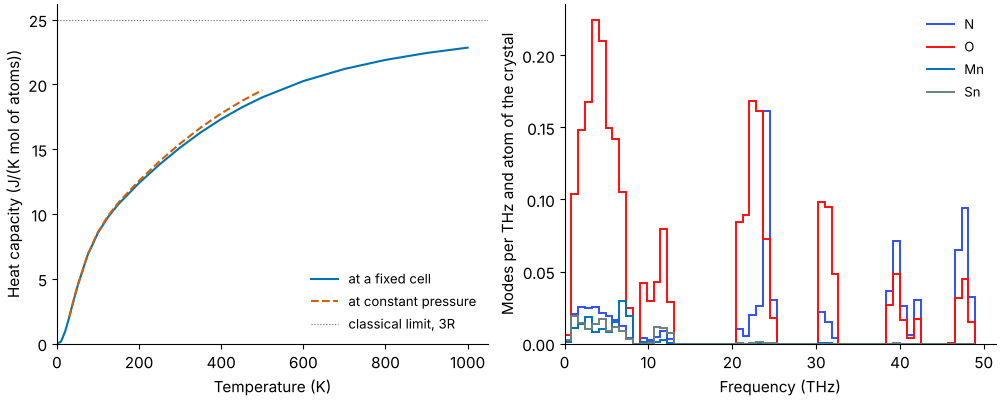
The lattice's heat capacity in S2 (left), and the density of the phonons from which it comes, divided among the elements by their shares of each mode's kinetic energy (right). The curve at constant pressure ends before the strain from warming passes 1.7% in the mean or 3% in one direction.

#### Stiffness

The cell was strained by ±0.6% in each of the six Voigt directions, with shears as engineering strains, and its atoms were relaxed each time. x, y and z are the Cartesian axes in which the conventional cell's unit vectors are a = (1.000, 0.000, 0.000), b = (0.175, 0.985, 0.000), c = (0.290, 0.288, 0.913). Stresses are in GPa, and positive in tension.

| Strain | xx | yy | zz | yz | xz | xy | Energy (meV/atom) | Largest shift (Å) |
| --- | --- | --- | --- | --- | --- | --- | --- | --- |
| +xx | 0.167 | 0.059 | 0.057 | 0.006 | 0.016 | −0.023 | 0.041 | 0.020 |
| −xx | −0.184 | −0.065 | −0.062 | −0.006 | −0.017 | 0.024 | 0.044 | 0.020 |
| +yy | 0.059 | 0.315 | 0.115 | 0.110 | −0.048 | −0.071 | 0.077 | 0.018 |
| −yy | −0.065 | −0.328 | −0.121 | −0.113 | 0.051 | 0.071 | 0.079 | 0.019 |
| +zz | 0.056 | 0.115 | 0.225 | 0.006 | 0.019 | −0.067 | 0.055 | 0.024 |
| −zz | −0.062 | −0.120 | −0.237 | −0.007 | −0.022 | 0.068 | 0.057 | 0.024 |
| +yz | 0.005 | 0.111 | 0.007 | 0.128 | −0.039 | −0.038 | 0.031 | 0.020 |
| −yz | −0.007 | −0.112 | −0.007 | −0.126 | 0.038 | 0.039 | 0.031 | 0.020 |
| +xz | 0.017 | −0.050 | 0.021 | −0.038 | 0.084 | −0.017 | 0.018 | 0.013 |
| −xz | −0.017 | 0.049 | −0.020 | 0.039 | −0.085 | 0.017 | 0.019 | 0.013 |
| +xy | −0.024 | −0.072 | −0.068 | −0.038 | −0.017 | 0.102 | 0.023 | 0.009 |
| −xy | 0.024 | 0.071 | 0.067 | 0.038 | 0.016 | −0.102 | 0.023 | 0.009 |

Each column of the stiffness is the difference between two such stresses over 0.012. So C₁₁ = (0.167 − (−0.184))/0.012 = 29.3 GPa. Making the matrix symmetric and giving it the relaxed structure's symmetry changes no entry by more than 0.1 GPa.

| C (GPa) | xx | yy | zz | yz | xz | xy |
| --- | --- | --- | --- | --- | --- | --- |
| xx | 29.3 | 10.3 | 9.9 | 1.0 | 2.8 | −4.0 |
| yy | 10.3 | 53.6 | 19.6 | 18.6 | −8.2 | −11.9 |
| zz | 9.9 | 19.6 | 38.5 | 1.2 | 3.4 | −11.3 |
| yz | 1.0 | 18.6 | 1.2 | 21.2 | −6.4 | −6.4 |
| xz | 2.8 | −8.2 | 3.4 | −6.4 | 14.1 | −2.8 |
| xy | −4.0 | −11.9 | −11.3 | −6.4 | −2.8 | 17.0 |

Its least eigenvalue is 6.4 GPa, so it resists every strain. Its inverse is the compliance S, and one over the sum of S's upper left nine entries is the static bulk modulus under even pressure, 16.5 GPa.

#### Grüneisen parameters

The force constants were calculated again in each of the twelve strained cells. A mode with eigenvector e and angular frequency ω then has γᵢ = −⟨e|∂D/∂εᵢ|e⟩/(2ω²) = −∂ln ω/∂εᵢ, where D is the dynamical matrix, and its volume parameter is the mean of γ along x, y and z. The optical modes at Γ are these. Modes within 0.005 THz share their mean. No separate long-range electric term is added to the phonons, so the splitting of longitudinal from transverse optical modes is missing at Γ and rough near it.

| Mode | THz | Mostly | γ xx | γ yy | γ zz | γ volume |
| --- | --- | --- | --- | --- | --- | --- |
| 4 | 1.44 | O 86% | 1.22 | 0.15 | 0.87 | 0.75 |
| 5 | 1.63 | O 80% | 2.66 | 0.82 | 1.80 | 1.76 |
| 6 | 2.03 | O 80% | 2.74 | 1.32 | 0.60 | 1.55 |
| 7 | 2.29 | O 94% | 1.94 | 3.26 | 1.21 | 2.14 |
| 8 | 2.32 | O 70% | 1.02 | 0.32 | −0.01 | 0.44 |
| 9 | 2.48 | O 59% | 0.36 | −1.81 | −2.32 | −1.26 |
| 10 | 2.71 | O 75% | 0.93 | −0.76 | −0.37 | −0.07 |
| 11 | 2.89 | O 92% | 1.86 | 1.01 | 0.76 | 1.21 |
| 12 | 2.92 | O 54% | −0.13 | 0.11 | −0.36 | −0.13 |
| 13 | 3.42 | O 77% | 0.32 | 0.61 | 0.20 | 0.38 |
| 14 | 3.47 | O 89% | 1.22 | 0.31 | 0.10 | 0.54 |
| 15 | 3.62 | O 69% | 1.28 | 0.45 | 1.49 | 1.07 |
| 16 | 3.63 | O 87% | 1.72 | 0.42 | 1.84 | 1.33 |
| 17 | 3.72 | O 88% | 1.71 | 0.50 | 3.92 | 2.04 |
| 18 | 3.88 | O 85% | 0.38 | −0.35 | 1.18 | 0.41 |
| 19 | 4.13 | O 68% | −0.24 | −0.20 | −0.37 | −0.27 |
| 20 | 4.22 | O 95% | 1.96 | 0.60 | 1.82 | 1.46 |
| 21 | 4.33 | O 83% | 0.33 | −1.24 | −0.51 | −0.47 |
| 22 | 4.57 | O 69% | 0.12 | 0.58 | 0.11 | 0.27 |
| 23 | 4.64 | O 91% | 0.72 | 0.05 | 0.25 | 0.34 |
| 24 | 4.79 | O 90% | 0.66 | 0.76 | 0.03 | 0.48 |
| 25 | 5.09 | O 89% | 1.35 | 0.48 | 0.21 | 0.68 |
| 26 | 5.17 | O 86% | 2.00 | 0.08 | 0.79 | 0.96 |
| 27 | 5.48 | O 83% | 0.62 | 0.86 | 0.78 | 0.75 |
| 28 | 5.79 | O 70% | −0.04 | 1.07 | −0.26 | 0.25 |
| 29 | 5.82 | O 88% | 1.17 | 0.17 | 0.01 | 0.45 |
| 30 | 6.30 | O 70% | 0.82 | 0.12 | 0.06 | 0.33 |
| 31 | 6.34 | O 89% | 0.64 | 0.36 | 0.36 | 0.45 |
| 32 | 6.43 | O 84% | 0.95 | 0.58 | 0.17 | 0.56 |
| 33 | 6.68 | O 91% | 0.74 | 0.11 | 0.18 | 0.34 |
| 34 | 6.84 | Mn 43% | 0.19 | 0.26 | −0.15 | 0.10 |
| 35 | 7.21 | O 44% | 0.97 | 0.80 | 1.21 | 0.99 |
| 36 | 7.54 | O 46% | 0.08 | 0.81 | 0.18 | 0.36 |
| 37 | 9.39 | O 92% | −0.05 | 1.02 | 0.47 | 0.48 |
| 38 | 10.20 | O 91% | 0.95 | 1.41 | 1.04 | 1.13 |
| 39 | 10.79 | O 68% | −0.15 | 0.61 | 0.39 | 0.29 |
| 40 | 11.86 | O 89% | 1.40 | 0.83 | 0.82 | 1.02 |
| 41 | 11.89 | O 71% | 0.36 | 1.96 | 1.18 | 1.17 |
| 42 | 12.14 | O 73% | 1.28 | 0.47 | 0.74 | 0.83 |
| 43 | 21.19 | O 89% | −0.17 | 0.01 | −0.02 | −0.06 |
| 44 | 21.20 | O 89% | −0.20 | 0.01 | −0.03 | −0.07 |
| 45 | 21.70 | O 94% | 0.04 | 0.11 | 0.07 | 0.07 |
| 46 | 21.70 | O 94% | 0.04 | 0.11 | 0.07 | 0.07 |
| 47 | 22.08 | O 93% | 0.04 | 0.00 | 0.00 | 0.02 |
| 48 | 22.09 | O 92% | 0.04 | 0.00 | 0.01 | 0.02 |
| 49 | 22.55 | O 87% | 0.13 | 0.01 | 0.15 | 0.10 |
| 50 | 22.62 | O 86% | 0.14 | 0.01 | 0.16 | 0.10 |
| 51 | 22.89 | O 90% | 0.06 | 0.09 | 0.15 | 0.10 |
| 52 | 22.93 | O 90% | 0.05 | 0.09 | 0.15 | 0.10 |
| 53 | 23.19 | O 84% | 0.10 | 0.48 | 0.17 | 0.25 |
| 54 | 23.27 | O 79% | 0.11 | 0.47 | 0.16 | 0.25 |
| 55 | 23.78 | N 73% | −0.03 | 0.05 | 0.04 | 0.02 |
| 56 | 23.84 | N 71% | −0.03 | 0.09 | 0.05 | 0.04 |
| 57 | 23.92 | N 65% | −0.01 | 0.12 | 0.11 | 0.07 |
| 58 | 23.94 | N 70% | −0.02 | 0.07 | 0.08 | 0.04 |
| 59 | 24.46 | N 65% | 0.11 | 0.05 | 0.05 | 0.07 |
| 60 | 24.54 | N 64% | 0.11 | 0.06 | 0.09 | 0.09 |
| 61 | 30.46 | O 79% | 0.03 | 0.12 | 0.20 | 0.11 |
| 62 | 30.62 | O 82% | 0.01 | 0.07 | 0.21 | 0.10 |
| 63 | 30.94 | O 81% | 0.02 | 0.27 | 0.17 | 0.16 |
| 64 | 30.97 | O 83% | −0.01 | 0.22 | 0.19 | 0.13 |
| 65 | 31.80 | O 89% | 0.07 | 0.38 | 0.23 | 0.22 |
| 66 | 32.11 | O 93% | 0.07 | 0.30 | 0.22 | 0.19 |
| 67 | 38.82 | N 57% | 0.11 | 0.16 | 0.10 | 0.12 |
| 68 | 39.04 | N 58% | −0.01 | 0.15 | 0.06 | 0.07 |
| 69 | 39.20 | N 57% | −0.05 | 0.09 | 0.07 | 0.04 |
| 70 | 39.75 | N 59% | 0.05 | 0.14 | 0.17 | 0.12 |
| 71 | 40.23 | N 63% | 0.07 | 0.31 | 0.15 | 0.18 |
| 72 | 41.86 | N 63% | 0.04 | 0.20 | 0.10 | 0.11 |
| 73 | 46.63 | N 67% | 0.02 | 0.08 | 0.06 | 0.06 |
| 74 | 47.25 | N 67% | 0.04 | 0.05 | 0.06 | 0.05 |
| 75 | 47.33 | N 67% | 0.05 | −0.02 | 0.08 | 0.04 |
| 76 | 47.62 | N 67% | 0.07 | 0.03 | 0.08 | 0.06 |
| 77 | 47.95 | N 68% | 0.10 | 0.03 | 0.05 | 0.06 |
| 78 | 47.98 | N 68% | 0.06 | 0.05 | 0.07 | 0.06 |

Over the whole mesh, with the branches numbered by frequency at each wave vector:

| Branch | Range (THz) | Mean γ | Its standard deviation | Heat capacity at 300 K (k) | Mostly |
| --- | --- | --- | --- | --- | --- |
| 1 | 0.12 to 1.38 | 0.97 | 1.34 | 0.998 | O 62% |
| 2 | 0.18 to 1.53 | 1.32 | 1.31 | 0.997 | O 63% |
| 3 | 0.28 to 1.73 | 1.31 | 0.74 | 0.996 | O 69% |
| 4 | 1.32 to 1.89 | 1.35 | 0.71 | 0.994 | O 73% |
| 5 | 1.57 to 2.02 | 1.43 | 0.59 | 0.993 | O 73% |
| 6 | 1.78 to 2.19 | 1.64 | 0.66 | 0.992 | O 73% |
| 7 | 1.97 to 2.37 | 1.57 | 0.50 | 0.990 | O 77% |
| 8 | 2.18 to 2.63 | 0.99 | 0.63 | 0.988 | O 70% |
| 9 | 2.38 to 2.74 | 0.60 | 0.59 | 0.986 | O 74% |
| 10 | 2.63 to 2.95 | 0.30 | 0.44 | 0.984 | O 76% |
| 11 | 2.73 to 3.13 | 0.37 | 0.41 | 0.982 | O 77% |
| 12 | 2.90 to 3.31 | 0.33 | 0.43 | 0.980 | O 76% |
| 13 | 3.04 to 3.44 | 0.55 | 0.36 | 0.978 | O 78% |
| 14 | 3.26 to 3.57 | 0.98 | 0.36 | 0.975 | O 81% |
| 15 | 3.40 to 3.73 | 0.90 | 0.37 | 0.973 | O 85% |
| 16 | 3.54 to 3.79 | 1.05 | 0.35 | 0.972 | O 85% |
| 17 | 3.64 to 4.01 | 0.98 | 0.32 | 0.970 | O 83% |
| 18 | 3.79 to 4.17 | 0.79 | 0.36 | 0.967 | O 83% |
| 19 | 3.94 to 4.27 | 0.75 | 0.33 | 0.965 | O 82% |
| 20 | 4.12 to 4.43 | 0.41 | 0.34 | 0.962 | O 81% |
| 21 | 4.26 to 4.57 | 0.28 | 0.22 | 0.959 | O 81% |
| 22 | 4.46 to 4.75 | 0.26 | 0.22 | 0.956 | O 78% |
| 23 | 4.60 to 4.92 | 0.40 | 0.17 | 0.954 | O 83% |
| 24 | 4.70 to 5.02 | 0.58 | 0.19 | 0.951 | O 83% |
| 25 | 4.85 to 5.17 | 0.75 | 0.19 | 0.948 | O 81% |
| 26 | 4.94 to 5.44 | 0.61 | 0.27 | 0.944 | O 81% |
| 27 | 5.15 to 5.65 | 0.46 | 0.24 | 0.939 | O 79% |
| 28 | 5.52 to 5.81 | 0.40 | 0.26 | 0.934 | O 80% |
| 29 | 5.64 to 6.00 | 0.47 | 0.18 | 0.930 | O 74% |
| 30 | 5.82 to 6.32 | 0.42 | 0.15 | 0.925 | O 75% |
| 31 | 6.19 to 6.51 | 0.30 | 0.18 | 0.918 | O 80% |
| 32 | 6.36 to 6.69 | 0.30 | 0.15 | 0.914 | O 79% |
| 33 | 6.48 to 6.85 | 0.29 | 0.16 | 0.910 | O 83% |
| 34 | 6.73 to 7.24 | 0.44 | 0.37 | 0.902 | O 61% |
| 35 | 7.09 to 7.63 | 0.19 | 0.58 | 0.895 | O 53% |
| 36 | 7.19 to 7.77 | 0.68 | 0.51 | 0.888 | O 49% |
| 37 | 9.34 to 9.53 | 0.44 | 0.03 | 0.830 | O 89% |
| 38 | 10.10 to 10.84 | 1.12 | 0.13 | 0.795 | O 87% |
| 39 | 10.75 to 11.03 | 0.35 | 0.12 | 0.781 | O 68% |
| 40 | 11.45 to 11.92 | 0.98 | 0.06 | 0.753 | O 81% |
| 41 | 11.76 to 12.11 | 1.09 | 0.07 | 0.746 | O 75% |
| 42 | 12.15 to 12.65 | 0.91 | 0.06 | 0.729 | O 73% |
| 43 | 21.18 to 21.20 | −0.07 | 0.00 | 0.415 | O 89% |
| 44 | 21.19 to 21.21 | −0.06 | 0.00 | 0.415 | O 89% |
| 45 | 21.67 to 21.70 | 0.06 | 0.01 | 0.399 | O 94% |
| 46 | 21.68 to 21.72 | 0.07 | 0.01 | 0.399 | O 94% |
| 47 | 22.07 to 22.10 | 0.01 | 0.01 | 0.387 | O 92% |
| 48 | 22.09 to 22.11 | 0.02 | 0.01 | 0.387 | O 92% |
| 49 | 22.55 to 22.59 | 0.10 | 0.00 | 0.372 | O 88% |
| 50 | 22.59 to 22.64 | 0.10 | 0.00 | 0.371 | O 85% |
| 51 | 22.87 to 22.91 | 0.10 | 0.00 | 0.363 | O 90% |
| 52 | 22.93 to 22.98 | 0.11 | 0.00 | 0.361 | O 89% |
| 53 | 23.15 to 23.21 | 0.25 | 0.00 | 0.354 | O 83% |
| 54 | 23.26 to 23.32 | 0.25 | 0.00 | 0.351 | O 80% |
| 55 | 23.78 to 23.81 | 0.02 | 0.00 | 0.337 | N 72% |
| 56 | 23.84 to 23.88 | 0.04 | 0.00 | 0.335 | N 72% |
| 57 | 23.92 to 23.94 | 0.06 | 0.01 | 0.333 | N 68% |
| 58 | 23.93 to 23.96 | 0.06 | 0.01 | 0.333 | N 67% |
| 59 | 24.45 to 24.50 | 0.08 | 0.00 | 0.318 | N 66% |
| 60 | 24.53 to 24.57 | 0.08 | 0.00 | 0.316 | N 63% |
| 61 | 30.44 to 30.64 | 0.10 | 0.01 | 0.183 | O 80% |
| 62 | 30.59 to 30.92 | 0.11 | 0.01 | 0.180 | O 82% |
| 63 | 30.92 to 31.12 | 0.14 | 0.02 | 0.175 | O 83% |
| 64 | 30.99 to 31.45 | 0.12 | 0.02 | 0.172 | O 85% |
| 65 | 31.73 to 31.88 | 0.23 | 0.01 | 0.162 | O 89% |
| 66 | 32.05 to 32.15 | 0.20 | 0.00 | 0.157 | O 93% |
| 67 | 38.83 to 39.23 | 0.08 | 0.03 | 0.076 | N 57% |
| 68 | 39.01 to 39.41 | 0.08 | 0.03 | 0.074 | N 58% |
| 69 | 39.23 to 39.84 | 0.08 | 0.03 | 0.072 | N 59% |
| 70 | 39.54 to 40.18 | 0.12 | 0.05 | 0.070 | N 61% |
| 71 | 39.95 to 41.23 | 0.13 | 0.03 | 0.064 | N 61% |
| 72 | 41.73 to 42.06 | 0.13 | 0.01 | 0.055 | N 64% |
| 73 | 46.54 to 47.26 | 0.04 | 0.01 | 0.031 | N 67% |
| 74 | 46.95 to 47.45 | 0.06 | 0.02 | 0.030 | N 67% |
| 75 | 47.26 to 47.75 | 0.05 | 0.01 | 0.029 | N 68% |
| 76 | 47.54 to 47.93 | 0.07 | 0.01 | 0.028 | N 68% |
| 77 | 47.83 to 48.30 | 0.07 | 0.01 | 0.027 | N 68% |
| 78 | 48.00 to 48.98 | 0.05 | 0.02 | 0.026 | N 68% |

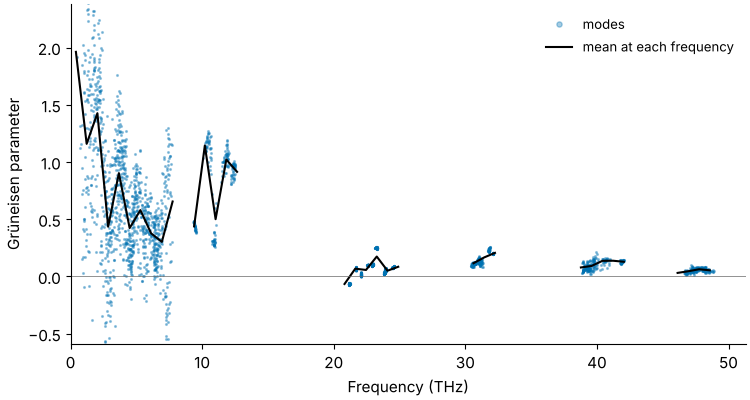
The volume Grüneisen parameters of 2,500 modes of S2 picked at random from the mesh, of which 21 lie outside the plot. A positive one softens as the crystal swells. Modes with a negative one hold 7.1% of the heat capacity at 300 K.

#### Expansion to first order

Warming at a fixed cell builds up a thermal pressure, positive in compression, whose slope with temperature is Σ c·γᵢ/V over the modes, where c is a mode's heat capacity. Letting the cell yield turns that into α = S·Σ c·γ/V. At 300 K, Cv = 1.8192 k per atom and V = 12.901 Å³ per atom, so Cv/V = 1.9469 MPa/K.

| Direction | γ, weighted by heat capacity | Thermal pressure's slope (MPa/K) | α (10⁻⁶/K) |
| --- | --- | --- | --- |
| xx | 0.790 | 1.539 | 43.08 |
| yy | 0.533 | 1.038 | 23.64 |
| zz | 0.517 | 1.006 | 16.84 |
| yz | −0.067 | −0.131 | −2.52 |
| xz | 0.162 | 0.316 | 33.87 |
| xy | 0.128 | 0.249 | 57.05 |

The first three add up to a volume coefficient of 83.6×10⁻⁶/K, and the shears are engineering strains. The tensor's principal values are −3.4, 20.0, 67.0×10⁻⁶/K. Zero-point motion alone swells the static cell by 1.21% in volume. The heat capacity at constant pressure adds T·V·α·C·α, which is 0.0373 k per atom at 300 K.

| T (K) | γ = αBV/Cv | α along a (10⁻⁶/K) | along b | along c | α volume | Volume over the static one (%) | Cp (J/(K mol of atoms)) |
| --- | --- | --- | --- | --- | --- | --- | --- |
| 30 | 1.279 | 8.36 | 12.83 | 6.63 | 20.37 | 1.228 | 2.037 |
| 40 | 1.177 | 13.46 | 16.69 | 9.71 | 29.85 | 1.253 | 3.247 |
| 50 | 1.103 | 18.10 | 19.50 | 12.83 | 38.08 | 1.287 | 4.424 |
| 75 | 0.993 | 26.80 | 24.24 | 19.30 | 53.13 | 1.403 | 6.871 |
| 100 | 0.936 | 32.20 | 27.25 | 23.57 | 62.60 | 1.549 | 8.609 |
| 125 | 0.899 | 35.65 | 29.28 | 26.33 | 68.83 | 1.713 | 9.878 |
| 150 | 0.868 | 37.96 | 30.68 | 28.19 | 73.12 | 1.891 | 10.887 |
| 200 | 0.810 | 40.72 | 32.42 | 30.46 | 78.47 | 2.271 | 12.573 |
| 250 | 0.754 | 42.21 | 33.42 | 31.80 | 81.57 | 2.672 | 14.071 |
| 300 | 0.706 | 43.08 | 34.06 | 32.69 | 83.56 | 3.085 | 15.436 |
| 350 | 0.666 | 43.63 | 34.49 | 33.34 | 84.95 | 3.507 | 16.664 |
| 400 | 0.634 | 44.00 | 34.82 | 33.83 | 85.97 | 3.934 | 17.756 |
| 450 | 0.608 | 44.25 | 35.07 | 34.22 | 86.75 | 4.366 | 18.717 |
| 500 | 0.588 | 44.44 | 35.26 | 34.53 | 87.37 | 4.801 | 19.558 |

Under 30 K the mesh is too coarse for the few modes that count. By 600 K the strain from warming has passed 1.7% in the mean or 3% in one direction, and a theory of first order gives no value.

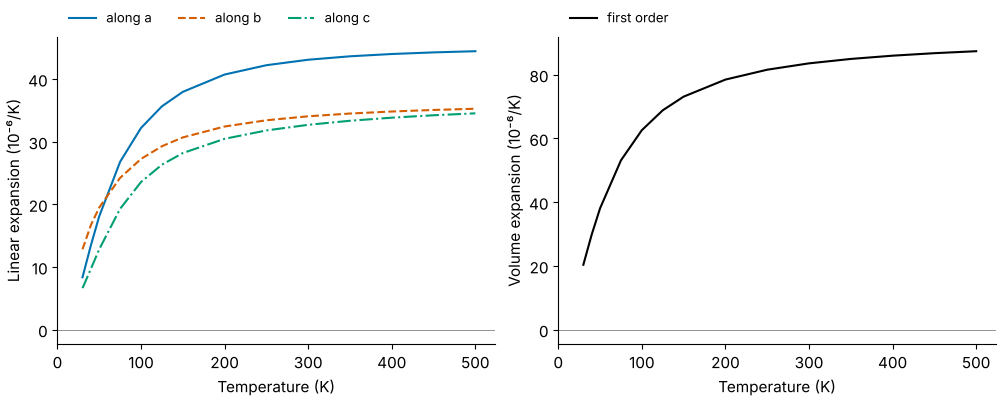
The coefficients of thermal expansion of S2, along the conventional cell's axes to first order (left) and of its volume (right). The first-order curves end before the strain from warming passes 1.7% in the mean or 3% in one direction.

#### The quasi-harmonic approximation over volume

At each of these volumes the cell's shape and the atoms were relaxed in the static potential, and the phonons were calculated again. Energies are in meV per atom, the static one being measured from the static minimum.

| Change (%) | Volume (Å³/atom) | Static energy | Static pressure (GPa) | Lowest mode (THz) | Mean (THz) | Phonons' free energy at 0 K | 300 K | 600 K | 900 K | In the fit |
| --- | --- | --- | --- | --- | --- | --- | --- | --- | --- | --- |
| −3.5 | 12.449 | 0.95 | 0.726 | 0.18 | 17.288 | 107.25 | 76.23 | −4.52 | −117.27 | yes |
| −2.0 | 12.643 | 0.29 | 0.375 | 0.16 | 17.239 | 106.94 | 75.52 | −5.81 | −119.16 | yes |
| −1.0 | 12.772 | 0.07 | 0.175 | 0.15 | 17.209 | 106.76 | 75.07 | −6.63 | −120.36 | yes |
| 0.0 | 12.901 | 0.00 | 0.000 | 0.11 | 17.182 | 106.59 | 74.65 | −7.40 | −121.49 | yes |
| 1.0 | 13.030 | 0.06 | −0.154 | 0.11 | 17.157 | 106.44 | 74.25 | −8.14 | −122.58 | yes |
| 2.0 | 13.159 | 0.24 | −0.287 | 0.06i | 17.135 | 106.30 | 73.88 | −8.82 | −123.58 | no |
| 3.5 | 13.352 | 0.69 | −0.453 | 0.14i | 17.105 | 106.11 | 73.38 | −9.75 | −124.95 | no |
| 5.0 | 13.546 | 1.32 | −0.587 | 0.19i | 17.079 | 105.95 | 72.90 | −10.66 | −126.30 | no |
| 7.0 | 13.804 | 2.39 | −0.727 | 0.19i | 17.050 | 105.77 | 72.44 | −11.50 | −127.53 | no |
| 9.5 | 14.126 | 3.99 | −0.858 | 0.24i | 17.019 | 105.57 | 71.85 | −12.64 | −129.21 | no |

Modes that are imaginary or under 0.1 THz are left out of the sums, and take their entropy with them. So the fit uses the longest run of volumes round the static one in which a real lowest mode keeps a third of its frequency, the share that is left out changes by under 0.05%, the cell relaxed, and the results lie on smooth curves.

Fewer than five volumes remain, or the least free energy lies outside them even at 0 K, so this route gives no value.

#### Error bars

The first-order calculation was repeated with a supercell of 1404 atoms, a mesh of 6×6×6 and strains of ±1.0%. Its lowest mode is 0.32 THz. At 300 K the two runs give the following.

| Run | α along a (10⁻⁶/K) | along b | along c | α volume | γ = αBV/Cv | Static B (GPa) | Cp (J/(K mol of atoms)) | Entropy (J/(K mol of atoms)) |
| --- | --- | --- | --- | --- | --- | --- | --- | --- |
| Main | 43.08 | 34.06 | 32.69 | 83.56 | 0.71 | 16.45 | 15.44 | 19.83 |
| Repeated | 44.18 | 33.73 | 32.15 | 84.39 | 0.71 | 16.46 | 15.44 | 19.83 |

| Value | Source | Arithmetic | Change |
| --- | --- | --- | --- |
| Volume expansion, first order (10⁻⁶/K) | supercell, mesh and strain | 84.39 − 83.56 | 0.83 |
| Grüneisen parameter, αBV/Cv | supercell, mesh and strain | 0.71 − 0.71 | 0.00 |
| Cp (J/(K mol of atoms)) | supercell, mesh and strain | 15.44 − 15.44 | 0.00 |
| Cp (J/(K mol of atoms)) | the expansion's bar | 2 × 0.83/90.45 × 0.31, which is Cp − Cv; 90.45 is the sum of the principal expansions without their signs | 0.01 |
| Vibrational entropy (J/(K mol of atoms)) | supercell, mesh and strain | 19.83 − 19.83 | 0.00 |
| Static bulk modulus (GPa) | supercell, mesh and strain | 16.46 − 16.45 | 0.01 |

A value's bar is the root of the sum of the squares of its changes, and at least one in the last place that is printed.

### The polymorph's values

| At 300 K | Value | Error bar | The bar covers |
| --- | --- | --- | --- |
| Volume expansion, first order (10⁻⁶/K) | 83.6 | ±0.8 | supercell, mesh and strain |
| Grüneisen parameter, αBV/Cv | 0.71 | ±0.01 | supercell, mesh and strain |
| Cp (J/(K mol of atoms)) | 15.44 | ±0.01 | supercell, mesh and strain; the expansion's bar |
| Vibrational entropy (J/(K mol of atoms)) | 19.83 | ±0.01 | supercell, mesh and strain |
| Static bulk modulus (GPa) | 16.5 | ±0.1 | supercell, mesh and strain |
| Cp (J/(g K)) | 0.735 | ±0.001 | supercell, mesh and strain; the expansion's bar |
| Debye temperature of the hot limit, from the mean square frequency (K) | 1403 | not calculated | nothing |

The linear expansion of S2 at 300 K, to first order and in 10⁻⁶/K, is:

| Run | Along a | Along b | Along c | Least principal value | Middle | Greatest |
| --- | --- | --- | --- | --- | --- | --- |
| Main | 43.1 | 34.1 | 32.7 | −3.4 | 20.0 | 67.0 |
| Repeated with other settings | 44.2 | 33.7 | 32.1 | −3.0 | 20.4 | 67.0 |

As a test, six supercells were drawn from the harmonic phonons' own distribution of displacements, with zero-point motion. This is the rms force that the harmonic constants miss in them, as a share of the whole, at the first of 100, 300 and 600 K where it passes 40%. The test's supercell is smaller than the phonons', and has harmonic constants of its own. A large share need not shift an element's mean frequency much.

| T (K) | All atoms of S2 | N | O | Mn | Sn |
| --- | --- | --- | --- | --- | --- |
| 300 | 44% | 32% | 52% | 33% | 28% |

No bar covers anharmonicity beyond the quasi-harmonic level or the functional's error. For S2 the route over volume gave too little to compare with, so the expansion's bar lacks the two theories' difference, which may be its largest part. With the force constants interpolated between the supercell's own wave vectors, S2 has imaginary modes down to 0.12i THz, which are left out of any sum that meets them. At q = (1/8, 0, 1/8) in the conventional cell's reciprocal axes, interpolation gives 0.12i THz, and a supercell that holds that wave vector gives 0.36 THz. So that mode is an artefact of the interpolation. The potential has no spins, so magnetic order, its heat capacity and its coupling to the lattice are left out. In S2 44% of the rms force at 300 K isn't harmonic, so its values at that temperature and above are rough. No separate long-range electric term is added to the phonons, so the splitting of longitudinal from transverse optical modes is missing at Γ and rough near it. Values above room temperature assume that the phase survives.

## Thermal conductivity of the lattice of polymorph S2

The phonons here are calculated in the learned interatomic potential that was used for the structure search.

Phonons carry heat in two ways. Each mode travels as a particle until it is scattered, which gives κ = Σ c·v·v·τ/V from its heat capacity c, group velocity v and lifetime τ. Where branches lie closer together than their widths, heat also passes between them like a wave. That second part, the coherence, comes from the terms of the Green–Kubo formula that join two different branches at one wave vector, each weighted by a Lorentzian of their difference in frequency with the sum of their widths. It is negligible in simple crystals, but its share grows with temperature, and it can dominate in large or soft cells. Both need the modes' widths, and so the cubic part of the energy.

### Polymorph S2

The structure (26 atoms in the primitive cell) is at rest in the potential, and its harmonic constants come from a supercell of 2964 atoms.

#### How anharmonic it is

Six supercells were drawn at each temperature from the harmonic phonons' own distribution of displacements, with zero-point motion and without modes under 0.3 THz. The measure is the rms of the force that the harmonic constants miss, over the rms of the whole force. The test's supercell is smaller than the phonons', and has harmonic constants of its own. Perturbation theory is taken here to be rough where that passes 0.4.

| T (K) | All atoms | N | O | Mn | Sn |
| --- | --- | --- | --- | --- | --- |
| 100 | 0.268 | 0.230 | 0.305 | 0.243 | 0.196 |
| 300 | 0.441 | 0.321 | 0.519 | 0.332 | 0.279 |
| 600 | 0.605 | 0.431 | 0.695 | 0.478 | 0.336 |

#### Third-order force constants

Each atom of the primitive cell was moved by ±0.03 Å along each axis, together with each atom within 5.00 Å of it, in a supercell of 156 atoms. That took 38,304 supercells. From the force F on a third atom, Φ = −[F(+,+) − F(+,−) − F(−,+) + F(−,−)]/(4h²), where h is the step. The constants were kept for the 21,554 ordered sets of three atoms, the first in the primitive cell, that all lie within that range of one another. They should not depend on the order of the three, and averaging over the orders changed them by 0.24%. They should also sum to zero over any one atom, since moving the whole crystal costs nothing. The cut-off breaks that rule slightly, and restoring it changed them by 0.37%.

#### Widths

A mode decays into two others, or merges with one, at a rate given by the golden rule, and its width is that rate over 2π. The sum runs over a mesh of 216 wave vectors, of which 112 are distinct, with tetrahedra for the conservation of energy. Natural isotopes add a width that doesn't depend on temperature. Widths here are full widths in THz, and a lifetime is τ = 1/(2π × width). These are the optical modes at Γ. The rule fails for a mode that is wider than its frequency, and overstates the isotopes' width in a flat branch. No separate long-range electric term is added to the phonons, so the splitting of longitudinal from transverse optical modes is missing at Γ and rough near it.

| Mode | THz | Width at 100 K | 300 K | 600 K | From isotopes | Lifetime at 300 K (ps) |
| --- | --- | --- | --- | --- | --- | --- |
| 4 | 1.44 | 0.0986 | 0.3450 | 0.7020 | 0.0000 | 0.461 |
| 5 | 1.63 | 0.0449 | 0.1546 | 0.3141 | 0.0000 | 1.03 |
| 6 | 2.03 | 0.0898 | 0.2983 | 0.6031 | 0.0000 | 0.533 |
| 7 | 2.29 | 0.1482 | 0.4953 | 1.0021 | 0.0001 | 0.321 |
| 8 | 2.32 | 0.0619 | 0.2141 | 0.4347 | 0.0000 | 0.743 |
| 9 | 2.48 | 0.0752 | 0.2573 | 0.5223 | 0.0000 | 0.618 |
| 10 | 2.71 | 0.0800 | 0.2704 | 0.5476 | 0.0001 | 0.588 |
| 11 | 2.89 | 0.1071 | 0.3572 | 0.7230 | 0.0001 | 0.445 |
| 12 | 2.92 | 0.0633 | 0.2118 | 0.4293 | 0.0001 | 0.751 |
| 13 | 3.42 | 0.0721 | 0.2371 | 0.4793 | 0.0001 | 0.671 |
| 14 | 3.47 | 0.1025 | 0.3272 | 0.6601 | 0.0001 | 0.486 |
| 15 | 3.62 | 0.1068 | 0.3460 | 0.6985 | 0.0004 | 0.460 |
| 16 | 3.63 | 0.0897 | 0.2874 | 0.5795 | 0.0002 | 0.553 |
| 17 | 3.72 | 0.1033 | 0.3260 | 0.6562 | 0.0004 | 0.488 |
| 18 | 3.88 | 0.0870 | 0.2744 | 0.5526 | 0.0001 | 0.580 |
| 19 | 4.13 | 0.1368 | 0.4246 | 0.8538 | 0.0002 | 0.375 |
| 20 | 4.22 | 0.1952 | 0.5978 | 1.2002 | 0.0002 | 0.266 |
| 21 | 4.33 | 0.1093 | 0.3513 | 0.7104 | 0.0002 | 0.453 |
| 22 | 4.57 | 0.1248 | 0.3819 | 0.7675 | 0.0020 | 0.415 |
| 23 | 4.64 | 0.1406 | 0.4314 | 0.8687 | 0.0001 | 0.369 |
| 24 | 4.79 | 0.2009 | 0.6158 | 1.2409 | 0.0003 | 0.258 |
| 25 | 5.09 | 0.1376 | 0.4260 | 0.8587 | 0.0002 | 0.373 |
| 26 | 5.17 | 0.2124 | 0.6200 | 1.2393 | 0.0001 | 0.257 |
| 27 | 5.48 | 0.1276 | 0.3953 | 0.7972 | 0.0002 | 0.402 |
| 28 | 5.79 | 0.2083 | 0.5859 | 1.1672 | 0.0002 | 0.272 |
| 29 | 5.82 | 0.1643 | 0.4654 | 0.9273 | 0.0006 | 0.342 |
| 30 | 6.30 | 0.1696 | 0.4743 | 0.9447 | 0.0003 | 0.335 |
| 31 | 6.34 | 0.1797 | 0.5203 | 1.0423 | 0.0007 | 0.305 |
| 32 | 6.43 | 0.1371 | 0.4041 | 0.8101 | 0.0005 | 0.393 |
| 33 | 6.68 | 0.1717 | 0.4841 | 0.9656 | 0.0008 | 0.328 |
| 34 | 6.84 | 0.1485 | 0.4098 | 0.8153 | 0.0002 | 0.388 |
| 35 | 7.21 | 0.1467 | 0.4320 | 0.8694 | 0.0006 | 0.368 |
| 36 | 7.54 | 0.2114 | 0.5872 | 1.1722 | 0.0005 | 0.271 |
| 37 | 9.39 | 0.2342 | 0.5707 | 1.1171 | 0.0024 | 0.278 |
| 38 | 10.20 | 0.1803 | 0.5359 | 1.1454 | 0.0004 | 0.297 |
| 39 | 10.79 | 0.1545 | 0.3499 | 0.6801 | 0.0118 | 0.440 |
| 40 | 11.86 | 0.1083 | 0.2508 | 0.4953 | 0.0041 | 0.624 |
| 41 | 11.89 | 0.1322 | 0.3037 | 0.6002 | 0.0192 | 0.493 |
| 42 | 12.14 | 0.1983 | 0.5975 | 1.3209 | 0.0000 | 0.266 |
| 43 | 21.19 | 0.0141 | 0.0376 | 0.0767 | 0.4221 | 0.346 |
| 44 | 21.20 | 0.0052 | 0.0224 | 0.0506 | the rule fails | none |
| 45 | 21.70 | 0.0134 | 0.0525 | 0.1104 | 0.2292 | 0.565 |
| 46 | 21.70 | 0.0166 | 0.0595 | 0.1251 | 0.1677 | 0.700 |
| 47 | 22.08 | 0.0059 | 0.0167 | 0.0337 | 0.1591 | 0.905 |
| 48 | 22.09 | 0.0241 | 0.0441 | 0.0814 | 0.1132 | 1.01 |
| 49 | 22.55 | 0.1385 | 0.2058 | 0.3618 | 0.0000 | 0.773 |
| 50 | 22.62 | 0.3043 | 0.4361 | 0.7522 | 0.0937 | 0.300 |
| 51 | 22.89 | 0.0211 | 0.0376 | 0.0696 | 0.2382 | 0.577 |
| 52 | 22.93 | 0.0210 | 0.0373 | 0.0696 | 0.0000 | 4.26 |
| 53 | 23.19 | 0.0936 | 0.1586 | 0.2887 | 0.1571 | 0.504 |
| 54 | 23.27 | 0.0362 | 0.0830 | 0.1655 | 0.0047 | 1.81 |
| 55 | 23.78 | 0.0100 | 0.0288 | 0.0734 | 0.0245 | 2.98 |
| 56 | 23.84 | 0.0432 | 0.0739 | 0.1512 | 0.0000 | 2.15 |
| 57 | 23.92 | 0.0110 | 0.0291 | 0.0653 | 0.2982 | 0.486 |
| 58 | 23.94 | 0.0352 | 0.0600 | 0.1163 | 0.2370 | 0.536 |
| 59 | 24.46 | 0.0249 | 0.0432 | 0.0837 | 0.1349 | 0.894 |
| 60 | 24.54 | 0.1034 | 0.1480 | 0.2600 | 0.1357 | 0.561 |
| 61 | 30.46 | 0.0381 | 0.0724 | 0.1330 | 0.0145 | 1.83 |
| 62 | 30.62 | 0.0584 | 0.0949 | 0.1661 | 0.0149 | 1.45 |
| 63 | 30.94 | 0.0423 | 0.0743 | 0.1327 | 0.0052 | 2.00 |
| 64 | 30.97 | 0.0283 | 0.0564 | 0.1062 | 0.0171 | 2.17 |
| 65 | 31.80 | 0.0195 | 0.0463 | 0.0896 | 0.0771 | 1.29 |
| 66 | 32.11 | 0.0324 | 0.0703 | 0.1357 | 0.1001 | 0.934 |
| 67 | 38.82 | 0.0276 | 0.0807 | 0.1640 | 0.0000 | 1.97 |
| 68 | 39.04 | 0.0210 | 0.0548 | 0.1090 | 0.0138 | 2.32 |
| 69 | 39.20 | 0.0147 | 0.0344 | 0.0671 | 0.0175 | 3.06 |
| 70 | 39.75 | 0.0063 | 0.0230 | 0.0503 | 0.0145 | 4.25 |
| 71 | 40.23 | 0.0410 | 0.1059 | 0.2106 | 0.0019 | 1.48 |
| 72 | 41.86 | 0.0616 | 0.1959 | 0.4162 | 0.0334 | 0.694 |
| 73 | 46.63 | 0.1279 | 0.2497 | 0.4521 | 0.0023 | 0.632 |
| 74 | 47.25 | 0.1198 | 0.1517 | 0.2257 | 0.0201 | 0.926 |
| 75 | 47.33 | 0.0383 | 0.0710 | 0.1261 | 0.0449 | 1.37 |
| 76 | 47.62 | 0.0261 | 0.0465 | 0.0814 | 0.0328 | 2.01 |
| 77 | 47.95 | 0.0156 | 0.0312 | 0.0564 | 0.0264 | 2.76 |
| 78 | 47.98 | 0.0317 | 0.0564 | 0.0981 | 0.0219 | 2.03 |

Over the whole mesh at 300 K, with the branches numbered by frequency and the means weighted by heat capacity:

| Branch | Mean THz | Heat capacity (kJ/(m³ K)) | Mean speed (km/s) | Mean width (THz) | Particle conductivity (mW/(m K)) |
| --- | --- | --- | --- | --- | --- |
| 1 | 1.01 | 40.9 | 1.398 | 0.1135 | 91.4 |
| 2 | 1.21 | 40.8 | 1.338 | 0.1236 | 84.8 |
| 3 | 1.45 | 40.8 | 1.136 | 0.1599 | 64.5 |
| 4 | 1.61 | 40.9 | 0.823 | 0.1848 | 12.4 |
| 5 | 1.80 | 40.9 | 0.756 | 0.1885 | 9.6 |
| 6 | 2.00 | 40.8 | 0.728 | 0.2343 | 6.5 |
| 7 | 2.20 | 40.7 | 0.618 | 0.2979 | 3.8 |
| 8 | 2.39 | 40.7 | 0.602 | 0.2556 | 4.2 |
| 9 | 2.57 | 40.6 | 0.558 | 0.2938 | 3.0 |
| 10 | 2.75 | 40.5 | 0.553 | 0.3252 | 2.6 |
| 11 | 2.93 | 40.4 | 0.610 | 0.3499 | 3.0 |
| 12 | 3.09 | 40.3 | 0.591 | 0.3339 | 3.1 |
| 13 | 3.26 | 40.2 | 0.643 | 0.3402 | 3.1 |
| 14 | 3.43 | 40.1 | 0.557 | 0.3330 | 2.5 |
| 15 | 3.58 | 40.1 | 0.519 | 0.3360 | 2.1 |
| 16 | 3.68 | 40.0 | 0.433 | 0.3612 | 1.4 |
| 17 | 3.81 | 39.9 | 0.552 | 0.3654 | 2.6 |
| 18 | 3.96 | 39.8 | 0.669 | 0.3653 | 3.9 |
| 19 | 4.12 | 39.7 | 0.568 | 0.4305 | 2.2 |
| 20 | 4.26 | 39.6 | 0.581 | 0.4390 | 2.4 |
| 21 | 4.42 | 39.5 | 0.544 | 0.4456 | 2.0 |
| 22 | 4.58 | 39.4 | 0.454 | 0.4085 | 1.4 |
| 23 | 4.73 | 39.3 | 0.521 | 0.4187 | 1.7 |
| 24 | 4.87 | 39.1 | 0.527 | 0.4742 | 1.6 |
| 25 | 5.00 | 39.0 | 0.450 | 0.5076 | 1.1 |
| 26 | 5.20 | 38.9 | 0.631 | 0.4360 | 2.5 |
| 27 | 5.44 | 38.7 | 0.738 | 0.4416 | 3.3 |
| 28 | 5.68 | 38.4 | 0.508 | 0.4506 | 1.7 |
| 29 | 5.84 | 38.3 | 0.510 | 0.4943 | 1.4 |
| 30 | 6.07 | 38.1 | 0.690 | 0.4763 | 2.7 |
| 31 | 6.36 | 37.8 | 0.448 | 0.4897 | 1.0 |
| 32 | 6.53 | 37.6 | 0.483 | 0.4765 | 1.2 |
| 33 | 6.68 | 37.5 | 0.474 | 0.4581 | 1.4 |
| 34 | 6.97 | 37.1 | 0.727 | 0.4802 | 2.7 |
| 35 | 7.26 | 36.8 | 0.691 | 0.4780 | 2.6 |
| 36 | 7.49 | 36.6 | 0.719 | 0.4929 | 2.6 |
| 37 | 9.44 | 34.2 | 0.233 | 0.5887 | 0.2 |
| 38 | 10.49 | 32.7 | 0.820 | 0.5068 | 2.7 |
| 39 | 10.89 | 32.2 | 0.377 | 0.3547 | 0.9 |
| 40 | 11.70 | 31.0 | 0.563 | 0.3605 | 1.8 |
| 41 | 11.91 | 30.7 | 0.450 | 0.3627 | 1.3 |
| 42 | 12.37 | 30.0 | 0.630 | 0.4667 | 1.9 |
| 43 | 21.19 | 17.1 | 0.031 | 0.3165 | 0.0 |
| 44 | 21.20 | 17.1 | 0.024 | the rule fails | 0.0 |
| 45 | 21.69 | 16.4 | 0.044 | 0.2197 | 0.0 |
| 46 | 21.70 | 16.4 | 0.039 | 0.2590 | 0.0 |
| 47 | 22.08 | 15.9 | 0.040 | 0.1763 | 0.0 |
| 48 | 22.10 | 15.9 | 0.028 | 0.2767 | 0.0 |
| 49 | 22.57 | 15.3 | 0.057 | 0.2313 | 0.0 |
| 50 | 22.62 | 15.3 | 0.058 | 0.4743 | 0.0 |
| 51 | 22.89 | 14.9 | 0.046 | 0.1785 | 0.0 |
| 52 | 22.96 | 14.9 | 0.056 | 0.1422 | 0.0 |
| 53 | 23.19 | 14.6 | 0.072 | 0.1958 | 0.0 |
| 54 | 23.29 | 14.5 | 0.077 | 0.2203 | 0.0 |
| 55 | 23.79 | 13.9 | 0.034 | 0.2172 | 0.0 |
| 56 | 23.86 | 13.8 | 0.042 | 0.1746 | 0.0 |
| 57 | 23.93 | 13.7 | 0.026 | 0.3340 | 0.0 |
| 58 | 23.94 | 13.7 | 0.032 | 0.3025 | 0.0 |
| 59 | 24.47 | 13.1 | 0.061 | 0.1588 | 0.0 |
| 60 | 24.55 | 13.0 | 0.046 | 0.1859 | 0.0 |
| 61 | 30.54 | 7.5 | 0.259 | 0.1024 | 0.3 |
| 62 | 30.72 | 7.4 | 0.421 | 0.0964 | 1.4 |
| 63 | 31.02 | 7.2 | 0.318 | 0.0701 | 0.7 |
| 64 | 31.19 | 7.1 | 0.553 | 0.0488 | 3.4 |
| 65 | 31.80 | 6.7 | 0.157 | 0.1007 | 0.1 |
| 66 | 32.11 | 6.5 | 0.098 | 0.1480 | 0.0 |
| 67 | 38.97 | 3.1 | 0.406 | 0.0821 | 0.5 |
| 68 | 39.22 | 3.1 | 0.670 | 0.0643 | 1.4 |
| 69 | 39.50 | 3.0 | 0.827 | 0.0581 | 2.5 |
| 70 | 39.83 | 2.9 | 1.018 | 0.0653 | 3.1 |
| 71 | 40.63 | 2.6 | 1.584 | 0.1353 | 4.1 |
| 72 | 41.88 | 2.3 | 0.429 | 0.2176 | 0.1 |
| 73 | 46.87 | 1.3 | 0.925 | 0.2629 | 0.4 |
| 74 | 47.24 | 1.2 | 0.574 | 0.2256 | 0.2 |
| 75 | 47.47 | 1.2 | 0.602 | 0.1258 | 0.3 |
| 76 | 47.69 | 1.2 | 0.603 | 0.2246 | 0.2 |
| 77 | 48.04 | 1.1 | 0.590 | 0.1097 | 0.3 |
| 78 | 48.43 | 1.1 | 1.020 | 0.1059 | 0.7 |

The heat capacity comes to 1.95 MJ/(m³ K), and the last column to 0.369 W/(m K). The mean mode moves at 0.55 km/s and has a width of 0.35 THz, against a mean spacing between branches of 48.98/78 = 0.63 THz. Weighted by the particle conductivity, the median speed is 2.04 km/s, the median lifetime 2.1 ps and the median mean free path 4.0 nm.

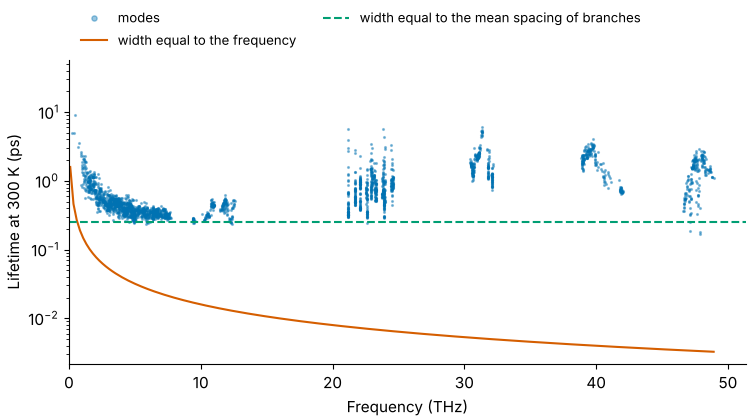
The lifetimes at 300 K of 2,500 modes of S2, picked at random from the mesh's distinct wave vectors. Modes below the dashed line overlap their neighbours, as do some above it where branches crowd. Below the solid line a mode would hardly oscillate, and none of those drawn lies there. The short lifetimes in flat branches from 21.2 THz up are probably artefacts of the rule for isotopes, which fails there.

#### The conductivity

Conductivities are in W/(m K). x, y and z are the Cartesian axes in which the conventional cell's unit vectors are a = (1.000, 0.000, 0.000), b = (0.175, 0.985, 0.000), c = (0.290, 0.288, 0.913).

| T (K) | xx | yy | zz | yz | xz | xy | Mean as particles | Mean between branches | Mean in total | Width ÷ frequency, capped at 100%, mean by heat capacity |
| --- | --- | --- | --- | --- | --- | --- | --- | --- | --- | --- |
| 50 | 2.109 | 3.002 | 2.806 | 0.488 | −0.023 | −0.831 | 2.565 | 0.073 | 2.639 | 1.3% |
| 100 | 1.033 | 1.427 | 1.352 | 0.209 | 0.003 | −0.387 | 1.077 | 0.193 | 1.271 | 3.0% |
| 150 | 0.796 | 1.080 | 1.025 | 0.145 | 0.008 | −0.282 | 0.702 | 0.265 | 0.967 | 4.5% |
| 200 | 0.696 | 0.933 | 0.887 | 0.117 | 0.008 | −0.233 | 0.527 | 0.312 | 0.839 | 5.7% |
| 300 | 0.620 | 0.821 | 0.785 | 0.096 | 0.004 | −0.187 | 0.369 | 0.373 | 0.742 | 7.5% |
| 400 | 0.605 | 0.794 | 0.763 | 0.090 | 0.000 | −0.164 | 0.304 | 0.417 | 0.721 | 9.0% |
| 500 | 0.608 | 0.793 | 0.762 | 0.088 | −0.004 | −0.147 | 0.269 | 0.452 | 0.721 | 10.4% |
| 600 | 0.615 | 0.799 | 0.766 | 0.086 | −0.005 | −0.131 | 0.244 | 0.482 | 0.727 | 11.8% |
| 750 | 0.626 | 0.808 | 0.772 | 0.083 | −0.005 | −0.110 | 0.215 | 0.520 | 0.735 | 13.9% |
| 900 | 0.636 | 0.817 | 0.777 | 0.080 | −0.003 | −0.091 | 0.191 | 0.552 | 0.743 | 16.2% |

At 300 K the principal values are 0.498, 0.759 and 0.969, and the terms between branches give 50% of the mean. From 300 to 600 K the mean goes as T to the power −0.03, where particles with a classical heat capacity would give −1. The value at 50 K hangs on few modes, and is the least sure.

With the heat capacity C, the mean conductivity gives the diffusivity κ/C, which sets how fast a change of temperature spreads, and the effusivity √(κC), which sets how much heat a surface takes up.

| T (K) | κ (W/(m K)) | C (MJ/(m³ K)) | Diffusivity (mm²/s) | Effusivity (W √s/(m² K)) |
| --- | --- | --- | --- | --- |
| 100 | 1.27 | 1.10 | 1.16 | 1180 |
| 300 | 0.742 | 1.95 | 0.381 | 1200 |
| 600 | 0.727 | 2.61 | 0.279 | 1380 |

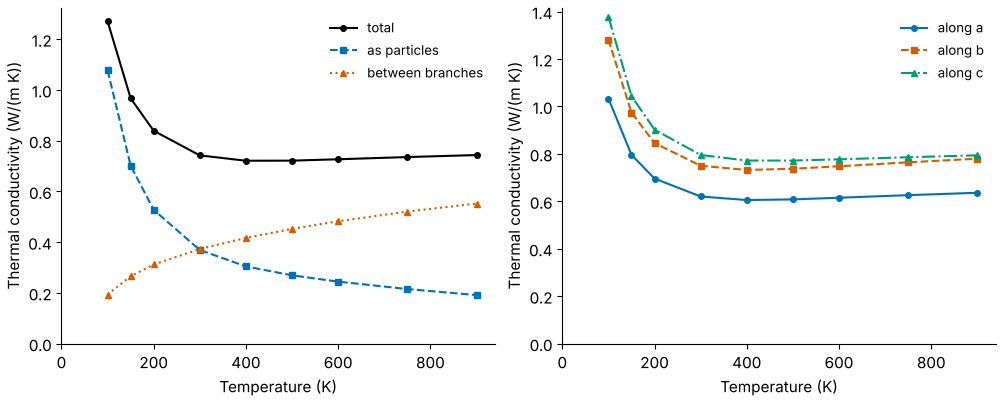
The lattice's thermal conductivity of S2, from the first run (on a mesh, with Lorentzian lines), as the mean over directions with its two parts (left), and in total along the conventional cell's axes (right).

#### Which phonons carry it

| Frequency (THz) | Particle conductivity at 300 K (mW/(m K)) |
| --- | --- |
| 0.00 to 2.45 | 276.7 |
| 2.45 to 4.89 | 38.9 |
| 4.89 to 7.34 | 21.6 |
| 7.34 to 9.78 | 3.3 |
| 9.78 to 12.23 | 6.9 |
| 12.23 to 14.68 | 1.6 |
| 14.68 to 17.12 | 0.0 |
| 17.12 to 19.57 | 0.0 |
| 19.57 to 22.01 | 0.0 |
| 22.01 to 24.46 | 0.2 |
| 24.46 to 26.91 | 0.0 |
| 26.91 to 29.35 | 0.0 |
| 29.35 to 31.80 | 5.8 |
| 31.80 to 34.24 | 0.1 |
| 34.24 to 36.69 | 0.0 |
| 36.69 to 39.14 | 0.7 |
| 39.14 to 41.58 | 10.9 |
| 41.58 to 44.03 | 0.1 |
| 44.03 to 46.47 | 0.0 |
| 46.47 to 48.92 | 2.1 |

| Mean free path up to (nm) | Share of the particle conductivity |
| --- | --- |
| 0.12 | 0.6% |
| 0.24 | 4.7% |
| 0.48 | 16.6% |
| 0.96 | 26.7% |
| 1.9 | 36.0% |
| 3.9 | 49.1% |
| 7.7 | 64.4% |
| 15 | 82.5% |

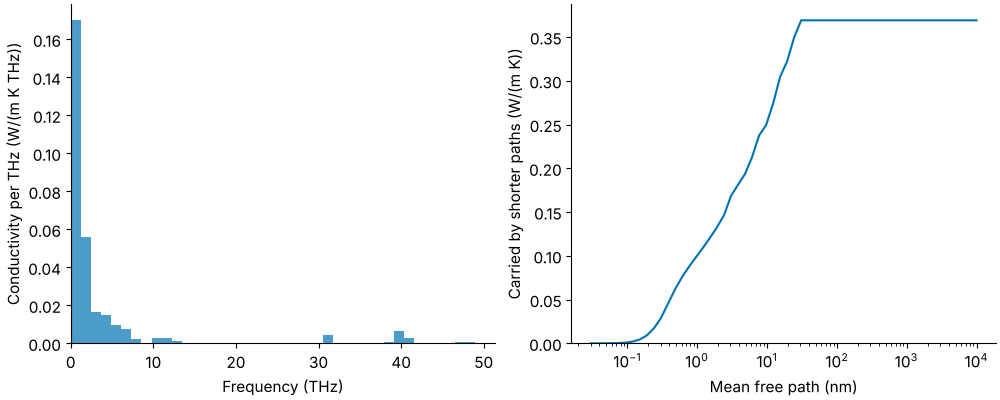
Which phonons of S2 carry the particle part of the conductivity at 300 K, by frequency (left) and accumulated over mean free path (right). Half of it comes from under 1.1 THz, and half from paths shorter than 4.0 nm.

Walls a distance L apart add a rate of about v/L to each mode. This is the mean conductivity with them, taking the terms between branches as unchanged, beside that of an isotopically pure crystal.

| T (K) | Large crystal | L = 10 nm | L = 30 nm | L = 100 nm | L = 1,000 nm | No isotopes |
| --- | --- | --- | --- | --- | --- | --- |
| 100 | 1.27 | 0.652 | 0.856 | 1.06 | 1.24 | 1.27 |
| 300 | 0.742 | 0.622 | 0.679 | 0.717 | 0.739 | 0.748 |
| 600 | 0.727 | 0.678 | 0.705 | 0.719 | 0.726 | 0.736 |

#### Convergence

At 300 K, as means over directions in W/(m K):

| Run | Wave vectors | Range of the constants (Å) | As particles | Between branches | Total |
| --- | --- | --- | --- | --- | --- |
| Main | 216 | 5.00 | 0.369 | 0.373 | 0.742 |
| Coarser mesh | 80 | 5.00 | 0.314 | 0.369 | 0.683 |
| Coarser mesh and shorter range | 80 | 4.10 | 0.323 | 0.367 | 0.691 |

The runs' differences give an error bar on the mean at 300 K. Where the finer mesh gives more, what a mesh misses is taken to go as its spacing.

| Source | Arithmetic | Change (W/(m K)) |
| --- | --- | --- |
| Mesh, carried on to an endless one | (0.742 − 0.683)/(∛(216/80) − 1) | 0.150 |
| Range of the constants | 0.691 − 0.683 | 0.008 |

The root of the sum of their squares is 0.150 W/(m K).

A finite mesh misses the longest sound waves, and relaxation times treat collisions that keep the crystal momentum as if they resisted the flow. Both tend to make the value too low, and leaving out four-phonon scattering and defects makes it too high.

### The polymorph's values

At 300 K the mean is 0.74 ± 0.15 W/(m K). That bar is the mean's alone, and covers the mesh and the range of the third-order constants, but those constants weren't tested against DFT for S2. It doesn't cover the harmonic supercell's size, four-phonon scattering, the shift of frequencies with temperature or defects, which may matter more.

At 300 K S2 conducts 0.620, 0.750 and 0.795 W/(m K) along its conventional axes a, b and c. Half of its particle part comes from mean free paths under 4.0 nm, and grains of 30 nm would bring the mean down to 0.679 W/(m K).

With the force constants interpolated between the supercell's own wave vectors, S2 has imaginary modes down to 0.12i THz, which are left out of any sum that meets them. At q = (1/8, 0, 1/8) in the conventional cell's reciprocal axes, interpolation gives 0.12i THz, and a supercell that holds that wave vector gives 0.36 THz. So that mode is an artefact of the interpolation. The potential has no spins, so magnetic order, its heat capacity and its coupling to the lattice are left out. In S2 44% of the rms force at 300 K isn't harmonic, so its values at that temperature and above are rough. No separate long-range electric term is added to the phonons, so the splitting of longitudinal from transverse optical modes is missing at Γ and rough near it. The values are for a perfect crystal, and assume that the phase survives at each temperature.

The terms between branches here have Lorentzian lines, which overstate the pairs of modes that lie far apart in frequency. A rough test took the modes as damped oscillators instead, with 16 wave vectors, a small supercell and the widths found before. At 300 K it lowers the mean conductivity of S2 by 10%, or 18% in the worst direction. So the values with Lorentzians are probably too high by about that much, which their bars don't cover.

Further known sources of error: the Lorentzian lines, which overstate the terms between branches.

## Powder patterns and thermal motion of polymorph S2

DFT here is VASP in r²SCAN+rVV10.

The phonons here are calculated in the learned interatomic potential that was used for the structure search.

A powder pattern is how a laboratory would recognise the phase. The lines' places follow from the cell by Bragg's law, λ = 2d sin θ, and their strengths from the structure factor F = Σ f·exp(−2π² g·U·g)·exp(2πi g·r), summed over the atoms. Here g is the reciprocal vector of length 1/d, r an atom's place, U its tensor of mean square displacements, and f its scattering strength. For X-rays f starts at the atomic number and falls with sin θ/λ, and for neutrons it's a fixed length, which doesn't grow with the atomic number. Both come from standard tables for neutral, natural atoms. The wavelength is set to λ = 1.5406 Å (copper Kα₁) throughout.

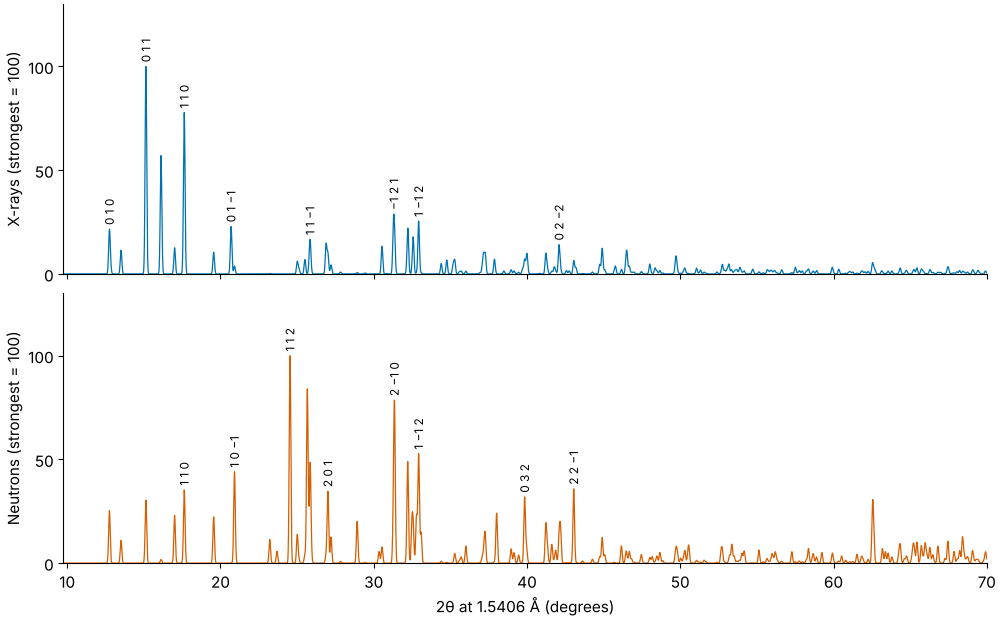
The calculated powder pattern of S2, for X-rays (top) and neutrons (bottom). Lines are given a full width of 0.12°, and some strong peaks are labelled, in the conventional cell of S2, by the reflection that adds the most at their top.

### Polymorph S2

DFT's static cell, in P-1, has a = 6.800, b = 7.324 and c = 7.487 Å, with α = 70.5°, β = 73.5° and γ = 79.8°. The thermal strain comes from the learned potential's phonons in twelve strained cells. To first order it is the elastic compliance times Σ E·γ/V, where E is a mode's energy with its zero-point part, γ its Grüneisen tensor and V the volume. At 300 K that gives 1.45%, 1.21% and 1.26% along a, b and c. The cell then has a = 6.899, b = 7.413 and c = 7.582 Å, with α = 70.2°, β = 72.6° and γ = 78.9°, which is 3.1% larger in volume. The fractional coordinates are left as DFT's.

#### Thermal motion

An atom of mass m has U = Σ E·e·e*/(m·ω²), averaged over the mesh's wave vectors and summed over the branches, where E is a mode's energy with its zero-point part and e the atom's part of its eigenvector. These come from the learned potential's harmonic phonons, on a mesh of 8×8×8. A finite mesh misses a little of the longest waves' motion. At 300 K the distinct sites have the following, in Å², with B = 8π²U for the mean.

| Element and Wyckoff letter | x | y | z | Least U | Middle | Greatest | Mean U | B |
| --- | --- | --- | --- | --- | --- | --- | --- | --- |
| N i | 0.2616 | 0.7432 | 0.2510 | 0.0126 | 0.0211 | 0.0269 | 0.0202 | 1.60 |
| N i | 0.8582 | 0.2917 | 0.1590 | 0.0125 | 0.0206 | 0.0302 | 0.0211 | 1.67 |
| N i | 0.3714 | 0.2406 | 0.4125 | 0.0154 | 0.0190 | 0.0269 | 0.0204 | 1.61 |
| O i | 0.7460 | 0.8774 | 0.4628 | 0.0154 | 0.0241 | 0.0484 | 0.0293 | 2.31 |
| O i | 0.1473 | 0.8425 | 0.8988 | 0.0196 | 0.0317 | 0.0924 | 0.0479 | 3.78 |
| O i | 0.8573 | 0.3812 | 0.6826 | 0.0221 | 0.0245 | 0.0612 | 0.0359 | 2.84 |
| O i | 0.7700 | 0.0962 | 0.7189 | 0.0125 | 0.0284 | 0.0492 | 0.0300 | 2.37 |
| O i | 0.2207 | 0.5324 | 0.9228 | 0.0124 | 0.0197 | 0.0360 | 0.0227 | 1.79 |
| O i | 0.4827 | 0.3269 | 0.4498 | 0.0188 | 0.0252 | 0.0760 | 0.0400 | 3.16 |
| O i | 0.3715 | 0.2653 | 0.2299 | 0.0142 | 0.0191 | 0.0318 | 0.0217 | 1.71 |
| O i | 0.9362 | 0.2801 | 0.2940 | 0.0133 | 0.0331 | 0.0418 | 0.0294 | 2.32 |
| O i | 0.4427 | 0.7163 | 0.1362 | 0.0126 | 0.0239 | 0.0374 | 0.0246 | 1.95 |
| Mn b | 0.0000 | 0.0000 | 0.5000 | 0.0138 | 0.0172 | 0.0228 | 0.0179 | 1.42 |
| Sn e | 0.5000 | 0.5000 | 0.0000 | 0.0107 | 0.0131 | 0.0150 | 0.0129 | 1.02 |

| T (K) | Mean U of N | Mean U of O | Mean U of Mn | Mean U of Sn |
| --- | --- | --- | --- | --- |
| 0 | 0.0036 | 0.0057 | 0.0026 | 0.0014 |
| 100 | 0.0080 | 0.0119 | 0.0066 | 0.0046 |
| 200 | 0.0142 | 0.0214 | 0.0122 | 0.0087 |
| 300 | 0.0206 | 0.0313 | 0.0179 | 0.0129 |
| 400 | 0.0271 | 0.0413 | 0.0238 | 0.0172 |
| 600 | 0.0401 | 0.0615 | 0.0355 | 0.0257 |
| 900 | 0.0598 | 0.0919 | 0.0532 | 0.0385 |

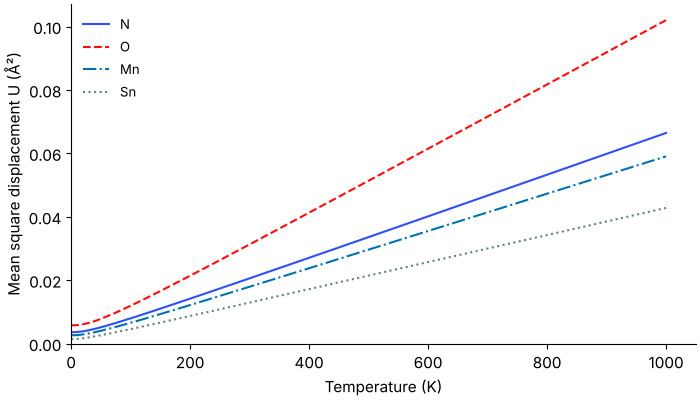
The harmonic mean square displacement along one direction in S2, averaged over directions and over each element's atoms. What remains at 0 K is zero-point motion.

#### The strongest X-ray line, worked through

For 0 1 1, d = 5.8501 Å, so 2θ = 15.13° and sin θ/λ = 0.0855 per Å. Each element's sum is over its atoms in the calculated cell of 26, and holds their phases and thermal factors.

| Element | f (electrons) | Sum, real part | Imaginary part |
| --- | --- | --- | --- |
| N | 6.39 | −1.016 | 0.000 |
| O | 7.44 | −2.645 | 0.000 |
| Mn | 23.15 | −0.991 | 0.000 |
| Sn | 47.20 | −0.993 | 0.000 |

Adding f times each sum gives |F| = 96.0 electrons. The line's strength is |F|² times the number of equivalent reflections, 2, times the Lorentz and polarisation factor (1 + cos²2θ)/(sin²θ·cos θ) = 112.4. Neutrons have the same form without the factor 1 + cos²2θ.

#### Lines

From 2θ = 3.1° to 70°, 219 distinct reflections reach 1% of the strongest for X-rays or for neutrons. These are the 150 strongest. Reflections that overlap are listed apart.

| h k l | d (Å) | 2θ (°) | Equivalents | X-ray F (electrons) | X-ray strength (strongest = 100) | Neutron F (fm) | Neutron strength (strongest = 100) |
| --- | --- | --- | --- | --- | --- | --- | --- |
| 0 1 0 | 6.9364 | 12.75 | 2 | 36.1 | 20.1 | 21.1 | 25.3 |
| 0 0 1 | 6.8999 | 12.82 | 2 | 15.0 | 3.4 | 0.1 | 0.0 |
| 1 0 0 | 6.5487 | 13.51 | 2 | 28.9 | 11.4 | 14.7 | 11.0 |
| 0 1 1 | 5.8501 | 15.13 | 2 | 96.0 | 100.0 | 27.3 | 30.4 |
| 1 0 1 | 5.4939 | 16.12 | 2 | 77.3 | 57.0 | 7.0 | 1.8 |
| 1 1 1 | 5.2096 | 17.01 | 2 | 38.4 | 12.6 | 26.7 | 23.0 |
| 1 1 0 | 5.0251 | 17.64 | 2 | 98.9 | 77.7 | 34.2 | 35.3 |
| 1 −1 0 | 4.5360 | 19.55 | 2 | 40.4 | 10.5 | 30.1 | 22.3 |
| 0 1 −1 | 4.2891 | 20.69 | 2 | 63.3 | 22.9 | 1.4 | 0.0 |
| 1 0 −1 | 4.2442 | 20.91 | 2 | 26.0 | 3.8 | 45.2 | 44.0 |
| −1 1 1 | 3.8284 | 23.22 | 2 | 6.9 | 0.2 | 25.4 | 11.4 |
| 1 −1 1 | 3.7533 | 23.69 | 2 | 0.1 | 0.0 | 18.4 | 5.7 |
| 1 1 2 | 3.6250 | 24.54 | 2 | 1.4 | 0.0 | 79.5 | 100.0 |
| 0 2 1 | 3.5578 | 25.01 | 2 | 39.0 | 5.8 | 29.9 | 13.6 |
| 0 1 2 | 3.5430 | 25.11 | 2 | 24.9 | 2.4 | 10.3 | 1.6 |
| 1 2 1 | 3.4894 | 25.51 | 2 | 43.4 | 7.0 | 15.8 | 3.7 |
| 0 2 0 | 3.4682 | 25.67 | 2 | 2.8 | 0.0 | 75.8 | 83.6 |
| 0 0 2 | 3.4499 | 25.80 | 2 | 40.7 | 6.0 | 25.7 | 9.5 |
| 1 1 −1 | 3.4428 | 25.86 | 2 | 59.7 | 12.8 | 54.4 | 42.4 |
| 2 1 1 | 3.3130 | 26.89 | 2 | 65.4 | 14.1 | 16.7 | 3.7 |
| 2 0 1 | 3.2988 | 27.01 | 2 | 54.3 | 9.6 | 51.1 | 34.4 |
| 2 0 0 | 3.2743 | 27.21 | 2 | 36.9 | 4.4 | 31.1 | 12.5 |
| 2 1 0 | 3.0853 | 28.92 | 2 | 15.6 | 0.7 | 41.7 | 20.1 |
| 1 −2 0 | 2.9430 | 30.35 | 2 | 5.9 | 0.1 | 23.1 | 5.6 |
| 0 2 2 | 2.9250 | 30.54 | 2 | 72.8 | 13.3 | 27.3 | 7.8 |
| −1 2 1 | 2.8570 | 31.28 | 2 | 91.5 | 20.0 | 43.7 | 19.1 |
| 2 −1 0 | 2.8507 | 31.35 | 2 | 83.6 | 16.6 | 84.2 | 70.5 |
| 1 0 −2 | 2.7765 | 32.21 | 2 | 64.6 | 9.3 | 68.0 | 43.7 |
| −1 1 2 | 2.7749 | 32.23 | 2 | 72.8 | 11.9 | 21.8 | 4.5 |
| 2 2 1 | 2.7536 | 32.49 | 2 | 17.5 | 0.7 | 43.2 | 17.3 |
| 2 0 2 | 2.7469 | 32.57 | 2 | 90.0 | 17.7 | 42.2 | 16.5 |
| 2 −1 1 | 2.7293 | 32.79 | 2 | 14.8 | 0.5 | 49.2 | 22.1 |
| 1 −1 2 | 2.7179 | 32.93 | 2 | 109.0 | 25.4 | 75.8 | 52.1 |
| 2 0 −1 | 2.7051 | 33.09 | 2 | 15.6 | 0.5 | 40.3 | 14.6 |
| 2 2 2 | 2.6048 | 34.40 | 2 | 50.9 | 5.0 | 10.6 | 0.9 |
| 1 −2 1 | 2.5785 | 34.76 | 2 | 59.5 | 6.7 | 6.5 | 0.4 |
| −2 1 1 | 2.5493 | 35.18 | 2 | 48.2 | 4.3 | 4.5 | 0.2 |
| 1 2 −1 | 2.5417 | 35.28 | 2 | 59.8 | 6.6 | 24.2 | 4.7 |
| 2 2 0 | 2.5125 | 35.71 | 2 | 27.9 | 1.4 | 19.4 | 2.9 |
| 2 1 −1 | 2.4921 | 36.01 | 2 | 27.7 | 1.3 | 32.8 | 8.3 |
| 0 3 1 | 2.4228 | 37.08 | 2 | 40.9 | 2.8 | 19.0 | 2.6 |
| 1 1 −2 | 2.4172 | 37.16 | 2 | 73.5 | 8.9 | 18.9 | 2.6 |
| −1 2 2 | 2.4142 | 37.21 | 2 | 1.5 | 0.0 | 28.3 | 5.8 |
| 0 1 3 | 2.4104 | 37.27 | 2 | 75.6 | 9.3 | 39.7 | 11.4 |
| 1 2 3 | 2.3735 | 37.88 | 2 | 67.5 | 7.2 | 9.4 | 0.6 |
| 1 0 3 | 2.3650 | 38.02 | 2 | 4.3 | 0.0 | 58.8 | 24.1 |
| 2 −1 2 | 2.3097 | 38.96 | 2 | 35.2 | 1.8 | 31.9 | 6.8 |
| 2 1 3 | 2.2987 | 39.16 | 2 | 30.9 | 1.4 | 24.9 | 4.1 |
| 3 1 1 | 2.2821 | 39.45 | 2 | 23.8 | 0.8 | 24.5 | 3.9 |
| 2 −2 0 | 2.2680 | 39.71 | 2 | 42.4 | 2.5 | 2.5 | 0.0 |
| 0 3 2 | 2.2607 | 39.84 | 2 | 69.4 | 6.8 | 70.0 | 31.4 |
| 0 2 3 | 2.2544 | 39.96 | 2 | 35.1 | 1.7 | 32.8 | 6.8 |
| 1 3 0 | 2.2537 | 39.97 | 2 | 53.1 | 3.9 | 0.9 | 0.0 |
| 3 0 1 | 2.2514 | 40.02 | 2 | 62.0 | 5.4 | 12.3 | 1.0 |
| 3 1 2 | 2.1880 | 41.23 | 2 | 86.1 | 9.7 | 55.2 | 18.3 |
| 3 0 0 | 2.1829 | 41.33 | 2 | 44.1 | 2.5 | 36.2 | 7.9 |
| −2 2 1 | 2.1685 | 41.61 | 2 | 32.2 | 1.3 | 38.9 | 9.0 |
| 2 3 1 | 2.1605 | 41.78 | 2 | 50.5 | 3.2 | 14.8 | 1.3 |
| 2 0 3 | 2.1558 | 41.87 | 2 | 30.5 | 1.2 | 32.0 | 6.0 |
| 3 1 0 | 2.1460 | 42.07 | 2 | 66.5 | 5.5 | 10.7 | 0.7 |
| 2 3 2 | 2.1459 | 42.07 | 2 | 2.4 | 0.0 | 20.8 | 2.5 |
| 0 2 −2 | 2.1445 | 42.10 | 2 | 84.5 | 8.9 | 41.2 | 9.9 |
| 2 −2 1 | 2.1409 | 42.18 | 2 | 16.9 | 0.4 | 40.8 | 9.6 |
| −1 3 1 | 2.1400 | 42.20 | 2 | 35.5 | 1.6 | 33.7 | 6.5 |
| −2 1 2 | 2.1002 | 43.03 | 2 | 24.6 | 0.7 | 43.2 | 10.4 |
| 2 2 −1 | 2.0992 | 43.06 | 2 | 61.5 | 4.5 | 67.1 | 25.2 |
| 3 2 1 | 2.0930 | 43.19 | 2 | 50.6 | 3.0 | 4.4 | 0.1 |
| 3 −1 0 | 2.0238 | 44.74 | 2 | 57.1 | 3.5 | 21.5 | 2.4 |
| 0 3 −1 | 2.0171 | 44.90 | 2 | 86.3 | 8.0 | 40.5 | 8.5 |
| 1 0 −3 | 2.0165 | 44.92 | 2 | 64.4 | 4.5 | 27.5 | 3.9 |
| 0 1 −3 | 2.0099 | 45.07 | 2 | 43.2 | 2.0 | 28.0 | 4.0 |
| −1 3 2 | 1.9808 | 45.77 | 2 | 57.1 | 3.4 | 0.3 | 0.0 |
| 2 1 −2 | 1.9650 | 46.16 | 2 | 47.0 | 2.2 | 41.0 | 8.3 |
| 2 3 3 | 1.9533 | 46.45 | 2 | 67.5 | 4.5 | 27.5 | 3.7 |
| −1 2 3 | 1.9512 | 46.50 | 2 | 73.5 | 5.4 | 24.2 | 2.9 |
| 0 3 3 | 1.9500 | 46.53 | 2 | 64.1 | 4.1 | 7.0 | 0.2 |
| 3 0 −1 | 1.9446 | 46.67 | 2 | 60.8 | 3.6 | 34.0 | 5.6 |
| 3 2 0 | 1.9389 | 46.82 | 2 | 25.5 | 0.6 | 20.7 | 2.1 |
| −2 2 2 | 1.9142 | 47.46 | 2 | 34.9 | 1.2 | 29.7 | 4.1 |
| 3 2 3 | 1.8935 | 48.01 | 2 | 71.8 | 4.8 | 24.2 | 2.7 |
| 1 1 4 | 1.8877 | 48.17 | 2 | 19.2 | 0.3 | 26.1 | 3.1 |
| 2 −1 3 | 1.8809 | 48.35 | 2 | 55.8 | 2.8 | 11.8 | 0.6 |
| 2 −2 2 | 1.8767 | 48.47 | 2 | 36.0 | 1.2 | 24.7 | 2.8 |
| 3 −1 2 | 1.8694 | 48.67 | 2 | 42.4 | 1.6 | 24.5 | 2.7 |
| −3 1 1 | 1.8694 | 48.67 | 2 | 6.8 | 0.0 | 23.2 | 2.4 |
| 1 4 1 | 1.8337 | 49.68 | 2 | 64.6 | 3.6 | 28.7 | 3.6 |
| 3 3 2 | 1.8323 | 49.72 | 2 | 53.0 | 2.4 | 2.6 | 0.0 |
| 3 0 3 | 1.8313 | 49.75 | 2 | 70.2 | 4.2 | 35.4 | 5.4 |
| 1 4 2 | 1.8290 | 49.82 | 2 | 31.2 | 0.8 | 26.2 | 3.0 |
| 2 1 4 | 1.8217 | 50.03 | 2 | 20.2 | 0.3 | 23.3 | 2.3 |
| 2 2 4 | 1.8125 | 50.30 | 2 | 57.6 | 2.8 | 36.8 | 5.8 |
| 0 1 4 | 1.8060 | 50.49 | 2 | 0.7 | 0.0 | 27.9 | 3.3 |
| 2 −3 0 | 1.8038 | 50.56 | 2 | 11.5 | 0.1 | 40.8 | 7.1 |
| −2 3 1 | 1.7874 | 51.06 | 2 | 59.2 | 2.8 | 17.9 | 1.3 |
| 3 3 3 | 1.7365 | 52.67 | 2 | 27.3 | 0.6 | 37.1 | 5.5 |
| 0 4 0 | 1.7341 | 52.75 | 2 | 57.5 | 2.5 | 37.0 | 5.4 |
| 0 0 4 | 1.7250 | 53.05 | 2 | 51.4 | 2.0 | 6.8 | 0.2 |
| 1 3 4 | 1.7217 | 53.15 | 2 | 53.0 | 2.1 | 3.2 | 0.0 |
| 2 2 −2 | 1.7214 | 53.16 | 2 | 52.0 | 2.0 | 3.6 | 0.1 |
| 2 4 1 | 1.7196 | 53.22 | 2 | 19.8 | 0.3 | 25.1 | 2.5 |
| 2 0 4 | 1.7154 | 53.36 | 2 | 26.4 | 0.5 | 45.6 | 8.1 |
| −2 1 3 | 1.7111 | 53.51 | 2 | 34.5 | 0.9 | 29.6 | 3.4 |
| 0 2 −3 | 1.6961 | 54.02 | 2 | 32.0 | 0.7 | 34.8 | 4.6 |
| −3 2 1 | 1.6917 | 54.18 | 2 | 32.2 | 0.7 | 31.5 | 3.7 |
| 1 −3 2 | 1.6645 | 55.13 | 2 | 30.7 | 0.6 | 38.8 | 5.5 |
| 3 2 4 | 1.6502 | 55.65 | 2 | 28.9 | 0.6 | 23.7 | 2.0 |
| 4 2 1 | 1.6411 | 55.99 | 2 | 34.6 | 0.8 | 32.5 | 3.8 |
| 1 −4 0 | 1.6355 | 56.20 | 2 | 29.9 | 0.6 | 38.4 | 5.3 |
| 3 −2 2 | 1.6072 | 57.28 | 2 | 32.7 | 0.7 | 39.8 | 5.5 |
| 4 −1 1 | 1.5798 | 58.37 | 2 | 63.2 | 2.4 | 45.6 | 7.0 |
| 3 4 2 | 1.5719 | 58.69 | 2 | 42.3 | 1.0 | 32.7 | 3.6 |
| 3 0 4 | 1.5586 | 59.24 | 2 | 10.5 | 0.1 | 38.0 | 4.7 |
| 4 2 0 | 1.5426 | 59.91 | 2 | 54.8 | 1.7 | 30.2 | 3.0 |
| 1 4 4 | 1.5284 | 60.53 | 2 | 6.9 | 0.0 | 32.6 | 3.4 |
| 1 2 5 | 1.5060 | 61.53 | 2 | 27.3 | 0.4 | 37.1 | 4.3 |
| 4 3 1 | 1.4996 | 61.82 | 2 | 45.8 | 1.1 | 31.0 | 3.0 |
| −1 3 4 | 1.4843 | 62.53 | 2 | 58.5 | 1.7 | 40.1 | 4.9 |
| 4 1 −1 | 1.4838 | 62.55 | 2 | 74.9 | 2.9 | 74.3 | 16.7 |
| −3 3 1 | 1.4836 | 62.56 | 2 | 35.9 | 0.7 | 36.5 | 4.0 |
| −2 4 1 | 1.4826 | 62.61 | 2 | 12.2 | 0.1 | 51.3 | 8.0 |
| 2 1 5 | 1.4818 | 62.64 | 2 | 63.0 | 2.0 | 33.6 | 3.4 |
| 3 −3 1 | 1.4703 | 63.19 | 2 | 34.7 | 0.6 | 48.5 | 7.0 |
| −4 1 1 | 1.4664 | 63.38 | 2 | 25.3 | 0.3 | 43.1 | 5.5 |
| 3 2 −2 | 1.4626 | 63.56 | 2 | 5.3 | 0.0 | 33.2 | 3.3 |
| 1 1 −4 | 1.4575 | 63.81 | 2 | 54.3 | 1.4 | 31.7 | 3.0 |
| 4 2 4 | 1.4484 | 64.26 | 2 | 26.5 | 0.3 | 38.4 | 4.3 |
| 0 5 2 | 1.4465 | 64.35 | 2 | 1.6 | 0.0 | 26.4 | 2.0 |
| 2 3 5 | 1.4464 | 64.36 | 2 | 58.9 | 1.7 | 37.2 | 4.0 |
| 2 5 2 | 1.4412 | 64.62 | 2 | 23.2 | 0.3 | 26.3 | 2.0 |
| 2 4 −1 | 1.4382 | 64.77 | 2 | 6.2 | 0.0 | 32.5 | 3.0 |
| 3 4 0 | 1.4309 | 65.14 | 2 | 2.6 | 0.0 | 30.5 | 2.7 |
| 3 4 4 | 1.4299 | 65.19 | 2 | 32.7 | 0.5 | 41.4 | 4.9 |
| −2 4 2 | 1.4285 | 65.26 | 2 | 57.6 | 1.5 | 45.1 | 5.8 |
| 4 −2 0 | 1.4253 | 65.43 | 2 | 54.9 | 1.4 | 30.4 | 2.6 |
| 1 0 5 | 1.4250 | 65.45 | 2 | 58.0 | 1.6 | 51.2 | 7.5 |
| 3 −1 4 | 1.4196 | 65.72 | 2 | 63.6 | 1.8 | 47.2 | 6.3 |
| 3 0 −3 | 1.4147 | 65.98 | 2 | 15.9 | 0.1 | 57.6 | 9.3 |
| 2 5 3 | 1.4125 | 66.10 | 2 | 19.9 | 0.2 | 38.2 | 4.1 |
| 2 5 1 | 1.4091 | 66.28 | 2 | 58.8 | 1.6 | 51.0 | 7.3 |
| 4 3 0 | 1.4056 | 66.46 | 2 | 28.7 | 0.4 | 31.2 | 2.7 |
| 2 −4 1 | 1.3993 | 66.80 | 2 | 39.5 | 0.7 | 51.1 | 7.2 |
| 0 4 −2 | 1.3906 | 67.27 | 2 | 20.5 | 0.2 | 28.8 | 2.3 |
| 0 5 0 | 1.3873 | 67.46 | 2 | 40.7 | 0.7 | 57.4 | 9.0 |
| 3 3 5 | 1.3800 | 67.86 | 2 | 33.7 | 0.5 | 44.5 | 5.4 |
| 4 0 4 | 1.3735 | 68.23 | 2 | 53.6 | 1.2 | 46.6 | 5.8 |
| 1 3 −3 | 1.3702 | 68.41 | 2 | 45.7 | 0.9 | 64.0 | 10.9 |
| −3 2 3 | 1.3680 | 68.54 | 2 | 44.2 | 0.8 | 31.8 | 2.7 |
| 2 −2 4 | 1.3589 | 69.06 | 2 | 55.2 | 1.3 | 45.1 | 5.4 |
| 3 5 2 | 1.3446 | 69.90 | 2 | 51.9 | 1.1 | 35.6 | 3.3 |
| −1 4 4 | 1.3440 | 69.94 | 2 | 31.1 | 0.4 | 30.8 | 2.5 |

### Limits

As a test, six supercells were drawn from the harmonic phonons' own distribution of displacements, with zero-point motion. This is the rms force that the harmonic constants miss in them, as a share of the whole, at the first of 100, 300 and 600 K where it passes 40%. The test's supercell is smaller than the phonons', and has harmonic constants of its own. A large share need not shift an element's mean frequency much.

| T (K) | All atoms of S2 | N | O | Mn | Sn |
| --- | --- | --- | --- | --- | --- |
| 300 | 44% | 32% | 52% | 33% | 28% |

Texture, absorption, anomalous scattering and diffuse scattering are left out. The neutron pattern is the nuclei's alone, with no magnetic lines. With the force constants interpolated between the supercell's own wave vectors, S2 has imaginary modes down to 0.12i THz, which are left out of any sum that meets them. At q = (1/8, 0, 1/8) in the conventional cell's reciprocal axes, interpolation gives 0.12i THz, and a supercell that holds that wave vector gives 0.36 THz. So that mode is an artefact of the interpolation. In S2 44% of the rms force at 300 K isn't harmonic, so its values at that temperature and above are rough. No separate long-range electric term is added to the phonons, so the splitting of longitudinal from transverse optical modes is missing at Γ and rough near it. Fluorescence from Mn would raise the background at this wavelength (copper Kα₁).



Further known sources of error: the form of the fit or interpolation.

## Local structure and the atoms' vibrations of polymorph S2

The phonons here are calculated in the learned interatomic potential that was used for the structure search.

Total scattering and X-ray absorption fine structure see distances between atoms, blurred by vibration. Neighbours tend to move together, so the blur is less than their separate motions would give. For two atoms joined by the unit vector d, the mean square relative displacement is σ² = d·U₁·d + d·U₂·d − 2⟨(d·u₁)(d·u₂)⟩, where U is an atom's own mean square displacement and the last term is summed over all the phonons with their phases.

### Polymorph S2

The phonons are the learned potential's, from a supercell of 2964 atoms and a mesh of 8×8×8 wave vectors. Distances are those of its static structure, with no thermal expansion.

#### Near contacts

Each row is a set of contacts that symmetry makes equal, in the first shell of its two elements. Two elements are listed if their shortest distance is within 1.25 times the larger of their nearest-neighbour distances. A shell ends at the widest gap in their distances that begins within 1.35 times the shortest. σ² is in Å². The last column is the share of the two atoms' separate motion at 300 K that their moving together removes.

| Pair | Length (Å) | In the primitive cell | σ² at 20 K | σ² at 100 K | σ² at 200 K | σ² at 300 K | σ² at 450 K | σ² at 600 K | Correlation |
| --- | --- | --- | --- | --- | --- | --- | --- | --- | --- |
| N–O | 1.206 | 2 | 0.0015 | 0.0015 | 0.0015 | 0.0015 | 0.0015 | 0.0016 | 96% |
| N–O | 1.207 | 2 | 0.0015 | 0.0015 | 0.0015 | 0.0015 | 0.0015 | 0.0016 | 97% |
| N–O | 1.207 | 2 | 0.0015 | 0.0015 | 0.0015 | 0.0015 | 0.0015 | 0.0016 | 97% |
| N–O | 1.238 | 2 | 0.0016 | 0.0016 | 0.0016 | 0.0016 | 0.0017 | 0.0018 | 95% |
| N–O | 1.238 | 2 | 0.0016 | 0.0016 | 0.0016 | 0.0017 | 0.0017 | 0.0018 | 96% |
| N–O | 1.238 | 2 | 0.0016 | 0.0016 | 0.0016 | 0.0017 | 0.0017 | 0.0018 | 95% |
| N–O | 1.309 | 2 | 0.0020 | 0.0020 | 0.0020 | 0.0021 | 0.0022 | 0.0024 | 94% |
| N–O | 1.313 | 2 | 0.0020 | 0.0021 | 0.0021 | 0.0021 | 0.0023 | 0.0025 | 94% |
| N–O | 1.318 | 2 | 0.0021 | 0.0021 | 0.0021 | 0.0022 | 0.0023 | 0.0026 | 93% |
| Mn–O | 2.161 | 2 | 0.0035 | 0.0039 | 0.0051 | 0.0066 | 0.0091 | 0.0117 | 80% |
| Mn–O | 2.194 | 2 | 0.0039 | 0.0043 | 0.0058 | 0.0076 | 0.0107 | 0.0139 | 77% |
| Mn–O | 2.208 | 2 | 0.0042 | 0.0046 | 0.0063 | 0.0085 | 0.0119 | 0.0155 | 82% |
| Sn–O | 2.057 | 2 | 0.0022 | 0.0023 | 0.0025 | 0.0030 | 0.0039 | 0.0048 | 88% |
| Sn–O | 2.066 | 2 | 0.0023 | 0.0024 | 0.0027 | 0.0032 | 0.0041 | 0.0051 | 89% |
| Sn–O | 2.073 | 2 | 0.0023 | 0.0024 | 0.0027 | 0.0032 | 0.0042 | 0.0052 | 89% |

Where a shell is narrow, a measurement sees its thermal σ² and the static variance of its lengths added together. By kind, and split at any gap of over 0.2 Å, these are:

| Pair | Contacts in the primitive cell | Mean length (Å) | Static variance (Å²) | Thermal σ² at 20 K (Å²) | At 300 K | Range of lengths (Å) | Range of σ² at 300 K |
| --- | --- | --- | --- | --- | --- | --- | --- |
| N–O | 18 | 1.253 | 0.0020 | 0.0017 | 0.0018 | 1.206 to 1.318 | 0.0015 to 0.0022 |
| Mn–O | 6 | 2.188 | 0.0004 | 0.0039 | 0.0076 | 2.161 to 2.208 | 0.0066 to 0.0085 |
| Sn–O | 6 | 2.065 | 0.0000 | 0.0023 | 0.0031 | 2.057 to 2.073 | 0.0030 to 0.0032 |

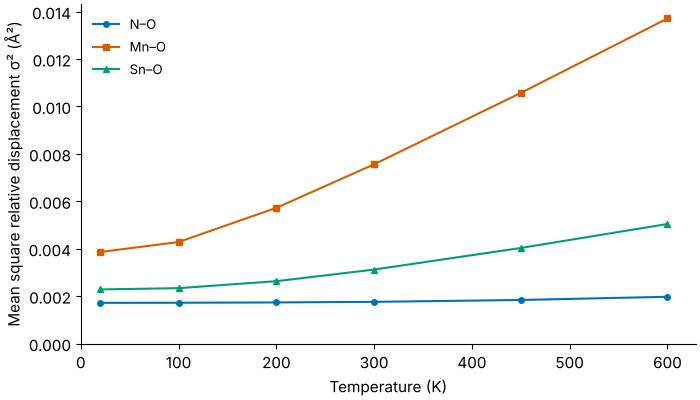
The mean σ² of each kind of near contact in S2. A stiff bond has a small value that rises slowly.

#### Pair distribution

Every pair within 13.5 Å adds a Gaussian of variance σ² at its distance. With ρᵢⱼ(r) the pairs of two elements per Å and per atom, each counted from both of its atoms, ρ the atoms per Å³ and w an element's weight, G(r) = Σ wᵢ·wⱼ·ρᵢⱼ(r)/(⟨w⟩²·r) − 4πr·ρ. Here ρ = 1/12.901. For X-rays w is taken as the atomic number, and for neutrons it is the natural element's scattering length in pymatgen's table. That length is negative for Mn, whose pairs with the other elements give negative peaks. At 300 K, in 1/Å²:

| r (Å) | X-rays | neutrons |
| --- | --- | --- |
| 1.20 | 2.44 | 7.80 |
| 1.30 | 1.09 | 4.58 |
| 1.40 | −1.09 | −0.69 |
| 1.50 | −1.46 | −1.46 |
| 1.60 | −1.56 | −1.56 |
| 1.70 | −1.66 | −1.66 |
| 1.80 | −1.75 | −1.75 |
| 1.90 | −1.75 | −1.83 |
| 2.00 | 1.59 | −1.21 |
| 2.10 | 5.70 | 0.68 |
| 2.20 | 2.54 | 0.79 |
| 2.30 | −1.30 | −2.26 |
| 2.40 | −2.16 | −2.25 |
| 2.50 | −2.16 | −2.03 |
| 2.60 | −1.87 | −1.54 |
| 2.70 | −1.48 | −0.90 |
| 2.80 | −0.84 | −0.26 |
| 2.90 | 1.62 | 0.83 |
| 3.00 | 3.82 | 1.36 |
| 3.10 | 2.85 | 0.74 |
| 3.20 | 1.74 | 0.82 |
| 3.30 | 0.42 | 0.90 |
| 3.40 | −0.68 | 0.70 |
| 3.50 | −1.52 | 0.08 |
| 3.60 | −2.05 | −0.58 |
| 3.70 | −2.16 | −0.69 |
| 3.80 | −1.90 | −0.40 |
| 3.90 | −1.26 | −0.14 |
| 4.00 | −0.25 | 0.12 |
| 4.10 | 0.57 | 0.51 |
| 4.20 | 0.11 | 0.56 |
| 4.30 | −0.21 | 0.85 |
| 4.40 | −0.49 | 0.93 |
| 4.50 | −0.53 | 0.51 |
| 4.60 | −0.47 | 0.14 |
| 4.70 | −0.50 | 0.04 |
| 4.80 | −0.63 | 0.14 |
| 4.90 | −0.72 | 0.39 |
| 5.00 | −0.72 | 0.24 |
| 5.10 | −0.59 | −0.11 |
| 5.20 | −0.70 | −0.35 |
| 5.30 | −1.26 | −0.70 |
| 5.40 | −1.64 | −0.99 |
| 5.50 | −1.37 | −1.07 |
| 5.60 | −0.44 | −0.93 |
| 5.70 | 0.70 | −0.63 |
| 5.80 | 1.29 | −0.12 |
| 5.90 | 1.66 | 0.48 |
| 6.00 | 2.19 | 0.67 |
| 6.10 | 1.78 | 0.43 |
| 6.20 | 0.78 | 0.06 |
| 6.30 | 0.30 | −0.20 |
| 6.40 | 0.16 | −0.30 |
| 6.50 | 0.24 | −0.35 |
| 6.60 | 0.73 | −0.28 |
| 6.70 | 1.54 | −0.05 |
| 6.80 | 1.87 | 0.16 |
| 6.90 | 1.24 | 0.19 |
| 7.00 | 0.29 | 0.20 |
| 7.10 | −0.19 | 0.29 |
| 7.20 | −0.05 | 0.53 |
| 7.30 | 0.37 | 0.80 |
| 7.40 | 0.60 | 0.85 |
| 7.50 | 0.51 | 0.66 |
| 7.60 | 0.22 | 0.34 |
| 7.70 | −0.13 | −0.07 |
| 7.80 | −0.50 | −0.53 |
| 7.90 | −0.77 | −0.81 |
| 8.00 | −0.90 | −0.79 |

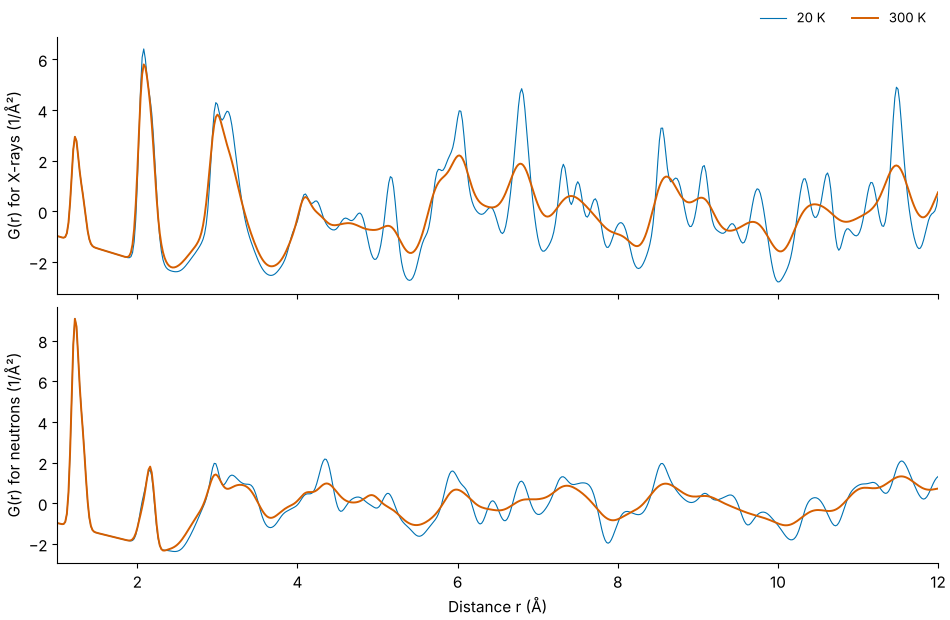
The reduced pair distribution function of S2 at 20 and 300 K, weighted for X-rays and for neutrons. The peaks' widths come from harmonic vibration alone, with no instrument's blur.

#### Kinetic energies and isotopes

An atom's kinetic energy K is half of its share of every mode's energy, and its mean force constant is its mass times its mean square angular frequency. K exceeds the classical 3kT/2 by an amount that, when hot, goes as the force constant over the mass, so among one element's sites the stiffest draws the heavy isotopes most. Modes too soft to count elsewhere are given their classical energy here. For a nominal isotope one unit heavier than the element's mean mass m, whether or not it has one, ln β = (K/kT − 3/2)/(m + 1), to first order in the mass. For the first site below at 300 K that is (95.659/25.852 − 1.5)/(14.01 + 1) = 146.62×10⁻³. Between two phases at equilibrium the difference of their 1000 ln β is the vibrational part of the fractionation, per thousand. In the heaviest elements the nucleus's size matters more.

| Element | Atoms | Nearest neighbour (Å) | K at 20 K (meV) | K at 300 K | K at 600 K | Force constant (N/m) | 1000 ln β at 300 K | At 600 K |
| --- | --- | --- | --- | --- | --- | --- | --- | --- |
| N | 2 | 1.207 | 88.395 | 95.659 | 115.172 | 975 | 146.62 | 48.48 |
| N | 2 | 1.207 | 87.832 | 95.128 | 114.748 | 962 | 145.25 | 47.93 |
| N | 2 | 1.206 | 87.833 | 95.106 | 114.778 | 964 | 145.19 | 47.97 |
| O | 2 | 1.238 | 45.464 | 61.939 | 91.885 | 405 | 52.70 | 16.30 |
| O | 2 | 1.207 | 44.551 | 63.091 | 93.099 | 451 | 55.33 | 17.68 |
| O | 2 | 1.207 | 44.923 | 63.017 | 93.033 | 449 | 55.16 | 17.61 |
| O | 2 | 1.238 | 45.886 | 62.323 | 92.135 | 413 | 53.58 | 16.59 |
| O | 2 | 1.318 | 46.460 | 60.304 | 90.117 | 341 | 48.98 | 14.29 |
| O | 2 | 1.206 | 45.286 | 63.212 | 93.179 | 453 | 55.60 | 17.78 |
| O | 2 | 1.313 | 46.296 | 60.655 | 90.404 | 350 | 49.78 | 14.62 |
| O | 2 | 1.238 | 46.275 | 62.302 | 92.091 | 411 | 53.53 | 16.54 |
| O | 2 | 1.309 | 46.808 | 61.068 | 90.700 | 359 | 50.72 | 14.95 |
| Mn | 1 | 2.161 | 16.423 | 41.660 | 79.046 | 132 | 1.99 | 0.52 |
| Sn | 1 | 2.057 | 17.949 | 42.789 | 79.671 | 407 | 1.30 | 0.34 |

### Limits

As a test, six supercells were drawn from the harmonic phonons' own distribution of displacements, with zero-point motion. This is the rms force that the harmonic constants miss in them, as a share of the whole, at the first of 100, 300 and 600 K where it passes 40%. The test's supercell is smaller than the phonons', and has harmonic constants of its own. A large share need not shift an element's mean frequency much.

| T (K) | All atoms of S2 | N | O | Mn | Sn |
| --- | --- | --- | --- | --- | --- |
| 300 | 44% | 32% | 52% | 33% | 28% |

The motion is harmonic, so the peaks are symmetric. These values have no error bar of their own. With the force constants interpolated between the supercell's own wave vectors, S2 has imaginary modes down to 0.12i THz, which are left out of any sum that meets them. At q = (1/8, 0, 1/8) in the conventional cell's reciprocal axes, interpolation gives 0.12i THz, and a supercell that holds that wave vector gives 0.36 THz. So that mode is an artefact of the interpolation. The potential has no spins, so magnetic order, its heat capacity and its coupling to the lattice are left out. In S2 44% of the rms force at 300 K isn't harmonic, so its values at that temperature and above are rough. No separate long-range electric term is added to the phonons, so the splitting of longitudinal from transverse optical modes is missing at Γ and rough near it.

## Optical properties of MnSnN6O18 in polymorph S2

It is one ordered structure, in space group P-1.

#### Set-up

The cell has 26 atoms, and these vectors in Å, which fix the axes x, y and z and all fractional coordinates: a₁ = (6.8001, 0.0050, -0.0289); a₂ = (1.2872, 7.2101, -0.0071); a₃ = (2.1498, 2.1583, 6.8396). The ground state is that of r²SCAN+rVV10 in VASP, at 600 eV on a 4×4×4 mesh, with 167 valence electrons. A Hubbard U − J of 2.2 eV on the d shell of Mn is added, as calculated in VASP for this composition, chosen within the range tried to match HSE06's moment, and the structure is kept as it was relaxed, without a U and with the relaxation's own spins. The spins are parallel, as in the relaxation, which need not be the lowest order.

```
       N       E                     dE             d eps       ncg     rms          rms(c)
DAV:   1     0.254424862045E+04    0.25442E+04   -0.88383E+04 31466   0.546E+03
DAV:   2     0.231235780276E+03   -0.23130E+04   -0.21392E+04 30896   0.168E+03
DAV:   3    -0.247509848275E+03   -0.47875E+03   -0.46084E+03 31640   0.489E+02
DAV:   4    -0.286451138745E+03   -0.38941E+02   -0.37681E+02 31408   0.127E+02
DAV:   5    -0.289137180739E+03   -0.26860E+01   -0.25734E+01 27976   0.265E+01
DAV:   6    -0.289519181139E+03   -0.38200E+00   -0.36983E+00 24832   0.108E+01    0.492E+01
DAV:   7    -0.215426958997E+03    0.74092E+02   -0.93248E+01 28768   0.877E+01    0.284E+01
DAV:   8    -0.212476938441E+03    0.29500E+01   -0.11007E+01 31220   0.692E+01    0.225E+01
DAV:   9    -0.212114457803E+03    0.36248E+00   -0.53594E+00 30656   0.313E+01    0.130E+01
DAV:  10    -0.212060730753E+03    0.53727E-01   -0.25564E+00 30644   0.283E+01    0.900E+00
DAV:  11    -0.212253079771E+03   -0.19235E+00   -0.13782E+00 30016   0.303E+01    0.250E+00
DAV:  12    -0.212251892063E+03    0.11877E-02   -0.27941E-01 29936   0.787E+00    0.198E+00
DAV:  13    -0.212251934926E+03   -0.42863E-04   -0.55930E-02 30188   0.419E+00    0.111E+00
DAV:  14    -0.212251921002E+03    0.13924E-04   -0.28516E-02 28568   0.474E+00    0.734E-01
DAV:  15    -0.212252437741E+03   -0.51674E-03   -0.39020E-03 29892   0.111E+00    0.298E-01
DAV:  16    -0.212252630194E+03   -0.19245E-03   -0.13232E-03 29690   0.678E-01    0.181E-01
DAV:  17    -0.212252619262E+03    0.10932E-04   -0.39414E-04 29850   0.251E-01    0.483E-02
DAV:  18    -0.212252608877E+03    0.10385E-04   -0.29340E-05 15888   0.897E-02    0.291E-02
DAV:  19    -0.212252661754E+03   -0.52877E-04   -0.35045E-05 17026   0.184E-01    0.942E-03
DAV:  20    -0.212252690330E+03   -0.28575E-04   -0.11764E-05 12912   0.938E-02    0.103E-02
DAV:  21    -0.212252694263E+03   -0.39331E-05   -0.14488E-05 13624   0.498E-02
   1 F= -.21225269E+03 E0= -.21225269E+03  d E =-.500957E-14  mag=     4.9999
```

Its density was then held while many empty bands were found on other meshes. ε₂ is the sum of the squared dipoles of all the vertical transitions at each energy, integrated by tetrahedra, and ε₁ follows from it by the Kramers–Kronig relation. This treats electrons and holes as independent, so it has no excitons, no local fields and no transitions that need a phonon. These are the optical run's main settings.

```
ENCUT = 600
NBANDS = 193
ISMEAR = -5
SIGMA = 0.03
ISPIN = 2
LDAU = True
LDAUL = -1 -1 2 -1
LDAUU = 0.0 0.0 2.2 0.0
METAGGA = R2SCAN
LUSE_VDW = True
BPARAM = 11.95
CPARAM = 0.0093
ICHARG = 11
LOPTICS = True
OMEGAMAX = 120
NEDOS = 12001
CSHIFT = 1e-06
```

#### Convergence

On the 3×2×2 mesh VASP's real part begins with the static tensor:

```
  frequency dependent      REAL DIELECTRIC FUNCTION (independent particle, no local field effects) density-density
     E(ev)        X           Y           Z          XY          YZ          ZX
    0.000000    2.837051    3.154299    2.847173    0.354191    0.058633    0.051744
```

On the 4×3×3 mesh VASP's real part begins with the static tensor:

```
  frequency dependent      REAL DIELECTRIC FUNCTION (independent particle, no local field effects) density-density
     E(ev)        X           Y           Z          XY          YZ          ZX
    0.000000    2.848493    3.164787    2.855812    0.353750    0.058408    0.050132
```

| Mesh | Distinct points | Bands | Complete to (eV) | Least direct gap (eV) | ε₁(0) along x | Along y | Along z | Mean |
| --- | --- | --- | --- | --- | --- | --- | --- | --- |
| 3×2×2 | 8 | 200 | 28.16 | 2.797 | 2.837 | 3.154 | 2.847 | 2.946 |
| 4×3×3 | 19 | 208 | 29.38 | 2.797 | 2.849 | 3.165 | 2.856 | 2.956 |

A run is complete up to its top band's lowest level, measured from the valence top. VASP rounds the number of bands up to suit its processors, so two meshes can have unlike numbers. The finer mesh is the one used from here on. As a check, the static limit was also summed directly from the dipoles at the mesh's points, as ε = 1 + (8π e²/V) Σ w r²/ΔE, where r² is the squared dipole as a mean over x, y and z, with e² = 14.400 eV Å, V = 335.77 Å³ and w each point's weight with its spins. That gives 2.956, against 2.956 from VASP. Up to 26 eV, where both runs are complete, this sum is 2.869 on the coarser mesh and 2.868 on the finer. The table shows how this sum and the oscillator strengths build up with the transitions' energy.

| Up to (eV) | ε₁(0) so far | Electrons' worth of strength |
| --- | --- | --- |
| 3 | 1.023 | 0.05 |
| 4 | 1.051 | 0.12 |
| 5 | 1.182 | 0.79 |
| 6 | 1.686 | 4.61 |
| 7 | 1.903 | 6.75 |
| 8 | 1.974 | 7.72 |
| 9 | 2.013 | 8.42 |
| 10 | 2.074 | 9.76 |
| 12 | 2.217 | 13.95 |
| 14 | 2.322 | 18.30 |
| 16 | 2.469 | 26.32 |
| 18 | 2.616 | 36.74 |
| 20 | 2.717 | 45.56 |
| 22 | 2.789 | 53.25 |
| 24 | 2.836 | 59.23 |
| 26 | 2.868 | 64.14 |
| 28 | 2.889 | 67.84 |
| 30 | 2.908 | 71.63 |
| all | 2.956 | 88.37 |

A complete set of bands would give about the cell's 167 electrons, so 79 are missing, all in transitions above 29.38 eV. One electron's strength at the energy ΔE adds (4π e² ħ²/mV)/ΔE² = 4.11 eV²/ΔE² to the static permittivity. So the permittivity here is too low, by at most 79 × 4.11/29.38² = 0.37, and by less as far as those transitions lie higher.

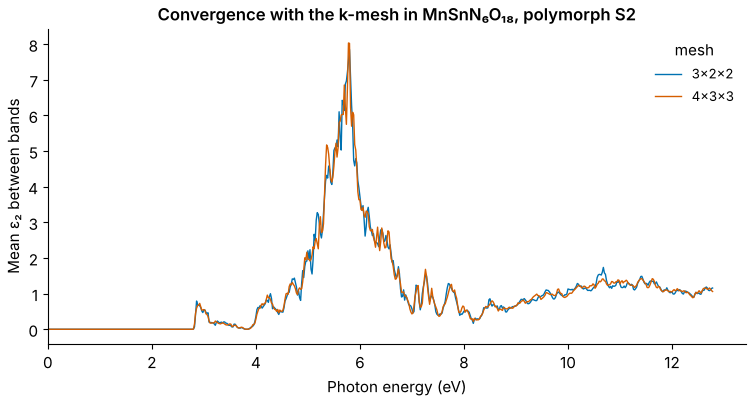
The mean ε₂ of transitions between bands on each k-mesh, as calculated, with no shift and no further smoothing.

#### The gap

The band edges were sought on the finer mesh and in a further run at the held density, at Γ and at the points where the band edges lay without a U. These are VASP's levels in eV round the gap, where the edges and the least direct gap lie.

```
 spin component 1
 k-point     2 :       0.5000    0.5000    0.0000
  band No.  band energies     occupation
     85       0.5800      1.00000
     86       0.7492      1.00000
     87       3.5655      0.00000
     88       3.8469      0.00000
 spin component 2
 k-point     3 :       0.5000    0.0000    0.5000
  band No.  band energies     occupation
     80      -0.4724      1.00000
     81      -0.4611      1.00000
     82       3.4005      0.00000
     83       3.7177      0.00000
 spin component 1
 k-point     1 :       0.0000    0.0000    0.0000
  band No.  band energies     occupation
     85       0.4385      1.00000
     86       0.7255      1.00000
     87       3.5226      0.00000
     88       3.8933      0.00000
```

So r²SCAN+rVV10+U has the valence top at (0.5, 0.5, 0), spin 1 and the conduction bottom at (0.5, 0, 0.5), spin 2, and its gap is 3.4005 − 0.7492 = 2.651 eV. The least direct gap is 2.797 eV, at Γ, spin 1.

A semilocal functional tends to make gaps too narrow, so the levels were calculated again in the hybrid HSE06, with no U. A gap needs fewer k-points than a spectrum does. It was run at 500 eV on a 2×2×2 mesh, with the points where the band edges lay without a U added at no weight where the mesh lacks them. r²SCAN+U was run first with the same settings and no rVV10, to give the starting orbitals and a gap to compare with.

```
 spin component 1
 k-point     1 :       0.0000    0.0000    0.0000
  band No.  band energies     occupation
     85       0.4370      1.00000
     86       0.7240      1.00000
     87       3.5325      0.00000
     88       3.9022      0.00000
 k-point     2 :       0.5000    0.0000    0.0000
  band No.  band energies     occupation
     85       0.5178      1.00000
     86       0.6287      1.00000
     87       3.4859      0.00000
     88       3.8563      0.00000
 k-point     3 :       0.0000    0.5000    0.0000
  band No.  band energies     occupation
     85       0.5127      1.00000
     86       0.6311      1.00000
     87       3.5995      0.00000
     88       3.9044      0.00000
 k-point     4 :       0.5000    0.5000    0.0000
  band No.  band energies     occupation
     85       0.5796      1.00000
     86       0.7477      1.00000
     87       3.5722      0.00000
     88       3.8579      0.00000
 k-point     5 :       0.0000    0.0000    0.5000
  band No.  band energies     occupation
     85       0.5319      1.00000
     86       0.6543      1.00000
     87       3.6273      0.00000
     88       3.7266      0.00000
 k-point     6 :       0.5000    0.0000    0.5000
  band No.  band energies     occupation
     85       0.5126      1.00000
     86       0.6007      1.00000
     87       3.6331      0.00000
     88       3.6838      0.00000
 k-point     7 :       0.0000    0.5000    0.5000
  band No.  band energies     occupation
     85       0.4704      1.00000
     86       0.6366      1.00000
     87       3.6804      0.00000
     88       3.8114      0.00000
 k-point     8 :       0.5000    0.5000    0.5000
  band No.  band energies     occupation
     85       0.5113      1.00000
     86       0.6706      1.00000
     87       3.5099      0.00000
     88       3.8750      0.00000
 spin component 2
 k-point     1 :       0.0000    0.0000    0.0000
  band No.  band energies     occupation
     80      -0.5117      1.00000
     81      -0.4710      1.00000
     82       3.5149      0.00000
     83       3.6812      0.00000
 k-point     2 :       0.5000    0.0000    0.0000
  band No.  band energies     occupation
     80      -0.5146      1.00000
     81      -0.3779      1.00000
     82       3.5197      0.00000
     83       3.6476      0.00000
 k-point     3 :       0.0000    0.5000    0.0000
  band No.  band energies     occupation
     80      -0.4641      1.00000
     81      -0.3809      1.00000
     82       3.6344      0.00000
     83       3.7273      0.00000
 k-point     4 :       0.5000    0.5000    0.0000
  band No.  band energies     occupation
     80      -0.4879      1.00000
     81      -0.4350      1.00000
     82       3.4595      0.00000
     83       3.8924      0.00000
 k-point     5 :       0.0000    0.0000    0.5000
  band No.  band energies     occupation
     80      -0.5208      1.00000
     81      -0.3902      1.00000
     82       3.4904      0.00000
     83       3.6606      0.00000
 k-point     6 :       0.5000    0.0000    0.5000
  band No.  band energies     occupation
     80      -0.4680      1.00000
     81      -0.4565      1.00000
     82       3.4082      0.00000
     83       3.7297      0.00000
 k-point     7 :       0.0000    0.5000    0.5000
  band No.  band energies     occupation
     80      -0.4729      1.00000
     81      -0.4560      1.00000
     82       3.4936      0.00000
     83       3.8459      0.00000
 k-point     8 :       0.5000    0.5000    0.5000
  band No.  band energies     occupation
     80      -0.5180      1.00000
     81      -0.4256      1.00000
     82       3.5445      0.00000
     83       3.6576      0.00000
```

Its gap is 3.4082 − 0.7477 = 2.660 eV, and its least direct gap among these few points 2.808 eV. The hybrid then took these settings and cycles.

```
ENCUT = 500
NBANDS = 96
ISPIN = 2
GGA = PE
LHFCALC = True
HFSCREEN = 0.20787
PRECFOCK = Fast
```

```
       N       E                     dE             d eps       ncg     rms          rms(c)
DAV:   1    -0.219800449483E+03   -0.21980E+03   -0.22322E+00  5044   0.157E+01    0.102E+00
DAV:   2    -0.219844934391E+03   -0.44485E-01   -0.29653E-01  5996   0.476E+00    0.787E-01
DAV:   3    -0.219844999611E+03   -0.65220E-04   -0.40037E-02  5824   0.152E+00    0.561E-01
DAV:   4    -0.219844538094E+03    0.46152E-03   -0.81802E-03  5244   0.829E-01    0.404E-01
DAV:   5    -0.219844096006E+03    0.44209E-03   -0.80327E-04  2240   0.515E-01    0.296E-01
DAV:   6    -0.219843821362E+03    0.27464E-03   -0.56104E-04  2280   0.428E-01    0.219E-01
DAV:   7    -0.219843686339E+03    0.13502E-03   -0.39301E-04  1996   0.441E-01
   1 F= -.21984369E+03 E0= -.21984369E+03  d E =-.195468E-11  mag=     5.0000
```

These are its levels at every point that was run.

```
 spin component 1
 k-point     1 :       0.0000    0.0000    0.0000
  band No.  band energies     occupation
     85      -0.3274      1.00000
     86      -0.0229      1.00000
     87       3.9312      0.00000
     88       4.4582      0.00000
 k-point     2 :       0.5000    0.0000    0.0000
  band No.  band energies     occupation
     85      -0.2538      1.00000
     86      -0.1328      1.00000
     87       3.9137      0.00000
     88       4.4061      0.00000
 k-point     3 :       0.0000    0.5000    0.0000
  band No.  band energies     occupation
     85      -0.2645      1.00000
     86      -0.1250      1.00000
     87       4.0204      0.00000
     88       4.4605      0.00000
 k-point     4 :       0.5000    0.5000    0.0000
  band No.  band energies     occupation
     85      -0.2034      1.00000
     86      -0.0026      1.00000
     87       4.0064      0.00000
     88       4.4074      0.00000
 k-point     5 :       0.0000    0.0000    0.5000
  band No.  band energies     occupation
     85      -0.2448      1.00000
     86      -0.1000      1.00000
     87       4.0452      0.00000
     88       4.2622      0.00000
 k-point     6 :       0.5000    0.0000    0.5000
  band No.  band energies     occupation
     85      -0.2243      1.00000
     86      -0.1748      1.00000
     87       4.0588      0.00000
     88       4.2110      0.00000
 k-point     7 :       0.0000    0.5000    0.5000
  band No.  band energies     occupation
     85      -0.2852      1.00000
     86      -0.1237      1.00000
     87       4.1072      0.00000
     88       4.3552      0.00000
 k-point     8 :       0.5000    0.5000    0.5000
  band No.  band energies     occupation
     85      -0.2693      1.00000
     86      -0.0842      1.00000
     87       3.9437      0.00000
     88       4.4282      0.00000
 spin component 2
 k-point     1 :       0.0000    0.0000    0.0000
  band No.  band energies     occupation
     80      -1.4930      1.00000
     81      -1.4537      1.00000
     82       3.9158      0.00000
     83       4.1700      0.00000
 k-point     2 :       0.5000    0.0000    0.0000
  band No.  band energies     occupation
     80      -1.4967      1.00000
     81      -1.3485      1.00000
     82       3.9463      0.00000
     83       4.1425      0.00000
 k-point     3 :       0.0000    0.5000    0.0000
  band No.  band energies     occupation
     80      -1.4432      1.00000
     81      -1.3431      1.00000
     82       4.0558      0.00000
     83       4.2303      0.00000
 k-point     4 :       0.5000    0.5000    0.0000
  band No.  band energies     occupation
     80      -1.4761      1.00000
     81      -1.3996      1.00000
     82       3.8916      0.00000
     83       4.4171      0.00000
 k-point     5 :       0.0000    0.0000    0.5000
  band No.  band energies     occupation
     80      -1.4921      1.00000
     81      -1.3609      1.00000
     82       3.9720      0.00000
     83       4.0795      0.00000
 k-point     6 :       0.5000    0.0000    0.5000
  band No.  band energies     occupation
     80      -1.4502      1.00000
     81      -1.4464      1.00000
     82       3.8166      0.00000
     83       4.2592      0.00000
 k-point     7 :       0.0000    0.5000    0.5000
  band No.  band energies     occupation
     80      -1.4629      1.00000
     81      -1.4224      1.00000
     82       3.9161      0.00000
     83       4.3445      0.00000
 k-point     8 :       0.5000    0.5000    0.5000
  band No.  band energies     occupation
     80      -1.5031      1.00000
     81      -1.3863      1.00000
     82       3.9779      0.00000
     83       4.1539      0.00000
```

The valence top lies at (0.5, 0.5, 0) in spin 1 and the conduction bottom at (0.5, 0, 0.5) in spin 2, so the gap is 3.8166 − (-0.0026) = 3.819 eV. Among these points the least direct gap is 3.954 eV, at Γ. At the same settings the hybrid thus changes the gap by +1.159 eV. Those settings, with no rVV10, a lower cutoff and fewer points, take the gap from r²SCAN+rVV10+U's 2.651 to 2.660 eV, which no error bar here covers. Against the gap of the spectrum's own bands, HSE06's lies 3.8192 − 2.6513 = 1.1679 eV higher. Moving all their empty levels up by that puts their least direct gap at 2.797 + 1.168 = 3.96 eV.

These are the gaps within each spin, from the levels of those two runs.

| Spin | r²SCAN+U (eV) | HSE06 (eV) | Change |
| --- | --- | --- | --- |
| 1 | 2.738 | 3.916 | +1.178 |
| 2 | 3.786 | 5.159 | +1.373 |

So one shift doesn't suit every transition. The table of error bars also has the values with all of them moved by 1.373 eV, which shows what that could do to the permittivity and index, and doesn't apply to the edge.

For an error bar both were run again on a 1×1×1 mesh. First r²SCAN+U, then HSE06:

```
 spin component 1
 k-point     2 :       0.5000    0.5000    0.0000
  band No.  band energies     occupation
     85       0.5842      1.00000
     86       0.7543      1.00000
     87       3.5784      0.00000
     88       3.8541      0.00000
 spin component 2
 k-point     3 :       0.5000    0.0000    0.5000
  band No.  band energies     occupation
     80      -0.4605      1.00000
     81      -0.4424      1.00000
     82       3.4132      0.00000
     83       3.7300      0.00000
```

```
 spin component 1
 k-point     2 :       0.5000    0.5000    0.0000
  band No.  band energies     occupation
     85      -0.1193      1.00000
     86       0.0550      0.99955
     87       3.9981      0.00000
     88       4.3908      0.00000
 spin component 2
 k-point     3 :       0.5000    0.0000    0.5000
  band No.  band energies     occupation
     80      -1.3952      1.00000
     81      -1.3949      1.00000
     82       3.8066      0.00000
     83       4.2499      0.00000
```

Here the gaps are 3.4132 − 0.7543 = 2.659 eV and 3.8066 − 0.0550 = 3.752 eV, so the hybrid's change is +1.093 eV. HSE06's gaps on the two meshes differ by |3.8192 − 3.7516| = 0.0676 eV.

Spin–orbit coupling was left out, since without a U no p, d or f shell of arsenic or a heavier element makes up 5% of either band edge.

#### Which transitions are allowed

A transition's oscillator strength along an axis is f = ΔE |r|² / (ħ²/2m), with r the dipole between its two states, read from VASP's file WAVEDER. It is added up over degenerate levels, for one spin. ħ²/2m is 3.810 eV Å². Here and below, physical constants are CODATA's. V1 is the highest filled band and C1 the lowest empty one. Here a transition counts as allowed if f reaches 0.05 along some axis, as forbidden if it stays under 0.001, and as weak in between. These are the lowest at the points of the further run, among those from at most the 11 highest filled bands to at most the 7 lowest empty ones, with r²SCAN+rVV10+U's own energies.

At Γ:

| ΔE (eV) | Spin | From | To | r² along x, y, z (Å²) | f along x | f along y | f along z | Kind |
| --- | --- | --- | --- | --- | --- | --- | --- | --- |
| 2.797 | 1 | V1 (Mn d 53% and O p 44%) | C1 (O p 48%, Sn s 20% and N p 19%) | 0.0000, 0.0000, 0.0000 | 0.0000 | 0.0000 | 0.0000 | forbidden |
| 3.084 | 1 | V2 (Mn d 53% and O p 42%) | C1 (O p 48%, Sn s 20% and N p 19%) | 0.0000, 0.0000, 0.0000 | 0.0000 | 0.0000 | 0.0000 | forbidden |
| 3.168 | 1 | V1 (Mn d 53% and O p 44%) | C2 (O p 47% and N p 45%) | 0.0000, 0.0000, 0.0000 | 0.0000 | 0.0000 | 0.0000 | forbidden |
| 3.196 | 1 | V1 (Mn d 53% and O p 44%) | C3 (O p 54% and N p 40%) | 0.0468, 0.0226, 0.0189 | 0.0393 | 0.0190 | 0.0159 | weak |
| 3.271 | 1 | V1 (Mn d 53% and O p 44%) | C4 (O p 56% and N p 39%) | 0.0029, 0.0219, 0.0226 | 0.0025 | 0.0188 | 0.0194 | weak |
| 3.433 | 1 | V1 (Mn d 53% and O p 44%) | C5 (O p 51% and N p 43%) | 0.0000, 0.0000, 0.0000 | 0.0000 | 0.0000 | 0.0000 | forbidden |
| 3.439 | 1 | V1 (Mn d 53% and O p 44%) | C6 (O p 50% and N p 45%) | 0.0020, 0.0012, 0.0106 | 0.0018 | 0.0011 | 0.0095 | weak |
| 3.455 | 1 | V2 (Mn d 53% and O p 42%) | C2 (O p 47% and N p 45%) | 0.0000, 0.0000, 0.0000 | 0.0000 | 0.0000 | 0.0000 | forbidden |
| 3.483 | 1 | V2 (Mn d 53% and O p 42%) | C3 (O p 54% and N p 40%) | 0.0044, 0.0034, 0.0363 | 0.0041 | 0.0031 | 0.0332 | weak |
| 3.558 | 1 | V2 (Mn d 53% and O p 42%) | C4 (O p 56% and N p 39%) | 0.0018, 0.0008, 0.0036 | 0.0016 | 0.0008 | 0.0033 | weak |
| 3.720 | 1 | V2 (Mn d 53% and O p 42%) | C5 (O p 51% and N p 43%) | 0.0000, 0.0000, 0.0000 | 0.0000 | 0.0000 | 0.0000 | forbidden |
| 3.726 | 1 | V2 (Mn d 53% and O p 42%) | C6 (O p 50% and N p 45%) | 0.0036, 0.0513, 0.0003 | 0.0035 | 0.0501 | 0.0003 | allowed |

At (0.5, 0.5, 0):

| ΔE (eV) | Spin | From | To | r² along x, y, z (Å²) | f along x | f along y | f along z | Kind |
| --- | --- | --- | --- | --- | --- | --- | --- | --- |
| 2.816 | 1 | V1 (Mn d 52% and O p 45%) | C1 (O p 49%, N p 26% and Sn s 15%) | 0.0000, 0.0000, 0.0000 | 0.0000 | 0.0000 | 0.0000 | forbidden |
| 2.986 | 1 | V2 (O p 51% and Mn d 47%) | C1 (O p 49%, N p 26% and Sn s 15%) | 0.0000, 0.0000, 0.0000 | 0.0000 | 0.0000 | 0.0000 | forbidden |
| 3.098 | 1 | V1 (Mn d 52% and O p 45%) | C2 (O p 49% and N p 44%) | 0.0073, 0.0099, 0.0262 | 0.0059 | 0.0081 | 0.0213 | weak |
| 3.189 | 1 | V1 (Mn d 52% and O p 45%) | C3 (O p 51% and N p 43%) | 0.0194, 0.0087, 0.0082 | 0.0162 | 0.0073 | 0.0069 | weak |
| 3.267 | 1 | V2 (O p 51% and Mn d 47%) | C2 (O p 49% and N p 44%) | 0.0393, 0.0011, 0.0054 | 0.0337 | 0.0010 | 0.0046 | weak |
| 3.299 | 1 | V1 (Mn d 52% and O p 45%) | C4 (O p 52% and N p 41%) | 0.0000, 0.0000, 0.0000 | 0.0000 | 0.0000 | 0.0000 | forbidden |
| 3.358 | 1 | V2 (O p 51% and Mn d 47%) | C3 (O p 51% and N p 43%) | 0.0003, 0.0035, 0.0011 | 0.0003 | 0.0031 | 0.0010 | weak |
| 3.375 | 1 | V1 (Mn d 52% and O p 45%) | C5 (O p 50% and N p 45%) | 0.0010, 0.0036, 0.0073 | 0.0009 | 0.0032 | 0.0064 | weak |
| 3.405 | 1 | V1 (Mn d 52% and O p 45%) | C6 (O p 53% and N p 40%) | 0.0000, 0.0000, 0.0000 | 0.0000 | 0.0000 | 0.0000 | forbidden |
| 3.468 | 1 | V2 (O p 51% and Mn d 47%) | C4 (O p 52% and N p 41%) | 0.0000, 0.0000, 0.0000 | 0.0000 | 0.0000 | 0.0000 | forbidden |
| 3.544 | 1 | V2 (O p 51% and Mn d 47%) | C5 (O p 50% and N p 45%) | 0.0002, 0.0017, 0.0000 | 0.0002 | 0.0015 | 0.0000 | weak |
| 3.574 | 1 | V2 (O p 51% and Mn d 47%) | C6 (O p 53% and N p 40%) | 0.0000, 0.0000, 0.0000 | 0.0000 | 0.0000 | 0.0000 | forbidden |

At (0.5, 0, 0.5):

| ΔE (eV) | Spin | From | To | r² along x, y, z (Å²) | f along x | f along y | f along z | Kind |
| --- | --- | --- | --- | --- | --- | --- | --- | --- |
| 3.025 | 1 | V1 (O p 49% and Mn d 48%) | C1 (O p 52%, N p 25% and Sn s 14%) | 0.0000, 0.0000, 0.0000 | 0.0000 | 0.0000 | 0.0000 | forbidden |
| 3.070 | 1 | V1 (O p 49% and Mn d 48%) | C2 (O p 46% and N p 45%) | 0.0581, 0.0023, 0.0100 | 0.0468 | 0.0018 | 0.0080 | weak |
| 3.114 | 1 | V2 (Mn d 56% and O p 37%) | C1 (O p 52%, N p 25% and Sn s 14%) | 0.0000, 0.0000, 0.0000 | 0.0000 | 0.0000 | 0.0000 | forbidden |
| 3.158 | 1 | V2 (Mn d 56% and O p 37%) | C2 (O p 46% and N p 45%) | 0.0118, 0.0143, 0.0490 | 0.0098 | 0.0119 | 0.0406 | weak |
| 3.267 | 1 | V1 (O p 49% and Mn d 48%) | C3 (O p 51% and N p 43%) | 0.0001, 0.0004, 0.0027 | 0.0001 | 0.0004 | 0.0023 | weak |
| 3.355 | 1 | V2 (Mn d 56% and O p 37%) | C3 (O p 51% and N p 43%) | 0.0012, 0.0363, 0.0031 | 0.0010 | 0.0319 | 0.0027 | weak |
| 3.492 | 1 | V1 (O p 49% and Mn d 48%) | C4 (O p 53% and N p 42%) | 0.0000, 0.0000, 0.0000 | 0.0000 | 0.0000 | 0.0000 | forbidden |
| 3.568 | 1 | V1 (O p 49% and Mn d 48%) | C5 (O p 51% and N p 45%) | 0.0198, 0.0130, 0.0036 | 0.0185 | 0.0122 | 0.0034 | weak |
| 3.580 | 1 | V2 (Mn d 56% and O p 37%) | C4 (O p 53% and N p 42%) | 0.0000, 0.0000, 0.0000 | 0.0000 | 0.0000 | 0.0000 | forbidden |
| 3.639 | 1 | V1 (O p 49% and Mn d 48%) | C6 (O p 53% and N p 42%) | 0.0000, 0.0000, 0.0000 | 0.0000 | 0.0000 | 0.0000 | forbidden |
| 3.656 | 1 | V2 (Mn d 56% and O p 37%) | C5 (O p 51% and N p 45%) | 0.0009, 0.0194, 0.0001 | 0.0009 | 0.0186 | 0.0001 | weak |
| 3.727 | 1 | V2 (Mn d 56% and O p 37%) | C6 (O p 53% and N p 42%) | 0.0000, 0.0000, 0.0000 | 0.0000 | 0.0000 | 0.0000 | forbidden |

The lowest transition, at Γ, goes from Mn d 53% and O p 44% to O p 48%, Sn s 20% and N p 19%. It is forbidden. The lowest allowed one at the points listed lies 0.929 eV higher, at Γ.

#### The spectrum

These are rows of VASP's imaginary part, every 0.1 eV and then every 0.5, on the 4×3×3 mesh, from just under the gap, before any shift.

```
  frequency dependent IMAGINARY DIELECTRIC FUNCTION (independent particle, no local field effects) density-density
     E(ev)      X         Y         Z        XY        YZ        ZX
    2.500000    0.000000    0.000000    0.000000    0.000000    0.000000    0.000000
    2.600000    0.000000    0.000000    0.000000    0.000000    0.000000    0.000000
    2.700000    0.000000    0.000000    0.000000    0.000000    0.000000    0.000000
    2.800000    0.000660    0.001714    0.001375   -0.000779    0.000427    0.000344
    2.900000    0.401937    0.856327    0.786772   -0.441855    0.257995    0.155704
    3.000000    0.615447    0.415176    0.609337   -0.198101    0.157424    0.340116
    3.100000    0.234465    0.142236    0.323070   -0.138521   -0.132205    0.238319
    3.200000    0.128127    0.140657    0.156994   -0.071717    0.031966    0.061847
    3.300000    0.201236    0.120836    0.164813   -0.034856   -0.052694    0.052313
    3.400000    0.170047    0.132900    0.146224    0.021468   -0.030282   -0.045433
    3.500000    0.104306    0.200592    0.149753    0.058906    0.004916   -0.010268
    3.600000    0.073705    0.180044    0.079472    0.082697    0.004581   -0.008884
    3.700000    0.033408    0.081032    0.020925    0.027771   -0.003399    0.000003
    3.800000    0.000000    0.000000    0.000000    0.000000    0.000000    0.000000
    3.900000    0.016546    0.039101    0.034888   -0.003616    0.014583    0.000197
    4.000000    0.160799    0.420893    0.301912    0.026563    0.144004   -0.091895
    4.100000    0.415420    1.162964    0.450311    0.045356    0.238701   -0.066153
    4.200000    0.699758    1.087140    0.702478    0.227545   -0.094590    0.068201
    4.300000    0.863653    0.716540    0.633625    0.255672   -0.109700    0.194043
    4.400000    0.442391    0.465245    0.531519    0.117167   -0.095110    0.096637
    4.500000    0.475495    0.557477    0.459705   -0.013039   -0.080661    0.089150
    4.600000    1.221995    0.924915    0.920613    0.328366   -0.062640    0.206889
    4.700000    1.560944    1.314996    1.095057    0.189555    0.136425    0.376808
    4.800000    0.992337    1.201334    0.613865    0.285683    0.244305    0.117228
    4.900000    1.146671    2.041360    0.808562    0.584344    0.714970    0.353280
    5.000000    1.637053    2.239423    1.896396    1.095186    1.126407    0.461725
    5.100000    1.862165    3.036095    2.028210    1.419597    0.507581    0.535432
    5.200000    1.657374    2.853505    2.227297    1.034426    0.638028    0.254527
    5.300000    2.229491    3.648566    2.821326    1.011961    0.962553    0.505739
    5.400000    3.885069    6.276126    4.686855    2.107238    1.851183    0.320099
    5.500000    3.846163    5.096001    4.823406    1.536738    0.437621   -0.537354
    5.600000    4.778307    7.561689    5.387056    2.718690    0.391825    0.951398
    5.700000    7.313205    8.602350    4.780141    4.280448   -0.503060   -0.637808
    5.800000    9.150371   10.484986    5.209131    4.310813   -1.880514   -2.408499
    5.900000    5.425713    5.610998    3.957015    1.707075   -0.612600   -1.409972
    6.000000    3.490003    4.054513    3.556983    1.571371   -0.449992   -0.293464
    6.100000    2.688312    3.362723    3.271985    0.694906   -0.606224    0.137249
    6.200000    2.536598    2.757556    3.082389    0.395535   -0.179269    0.175232
    6.300000    1.545959    2.396584    2.770235    0.388240    0.045603    0.279303
    6.400000    1.860539    2.868072    2.600101    0.828565    0.442861    0.091987
    6.500000    2.239851    2.610446    1.828167    1.074775    0.402894    0.408376
    6.600000    1.708310    2.245903    1.739839    0.765926   -0.148288    0.265685
    6.700000    0.913741    1.574011    1.739577    0.028814   -0.097652    0.117207
    6.800000    0.654531    1.124186    1.201963    0.050219   -0.070208    0.128599
    6.900000    0.603311    1.001335    1.129029    0.040905    0.095912    0.116485
    7.000000    0.367357    0.474945    0.437685   -0.073414    0.089503   -0.061897
    7.100000    1.060471    1.780487    0.711225   -0.835903   -0.627459    0.326826
    7.200000    0.641203    1.045551    0.447924   -0.394454   -0.248434    0.141966
    7.300000    0.920104    1.269088    1.332582   -0.358981   -0.252340   -0.184175
    7.400000    0.444579    0.740993    1.545776    0.210053   -0.183118   -0.170558
    7.500000    0.237655    0.361982    0.618006    0.055020    0.042806   -0.072127
    7.600000    0.562186    0.869822    0.493092    0.325475    0.101987    0.077380
    7.700000    1.099834    1.505927    0.417073    0.798184    0.132558    0.020345
    7.800000    1.276821    1.440394    0.455781    0.920136    0.129713   -0.018663
    7.900000    0.558627    0.557399    0.312020    0.243192    0.051374    0.019747
    8.000000    0.936072    0.617514    0.405416    0.410002   -0.087987   -0.119210
    8.100000    0.464312    0.473904    0.284931    0.206288    0.056368   -0.014127
    8.200000    0.461801    0.280196    0.312158    0.152688   -0.086175   -0.129169
    8.300000    0.342711    0.277362    0.253127   -0.028213   -0.066275    0.002577
    8.400000    0.732239    0.677565    0.358709   -0.409810   -0.185910    0.131933
    8.500000    0.672780    0.647752    0.802442   -0.389144    0.117334   -0.155599
    8.600000    0.316290    0.449519    1.085251   -0.099297    0.201584   -0.142939
    8.700000    0.340080    0.557767    0.808864   -0.130283    0.050915   -0.047531
    8.800000    0.421442    0.602266    0.700043   -0.222754   -0.020863    0.057618
    8.900000    0.432162    0.538186    0.777034   -0.098111    0.012768    0.047668
    9.000000    0.514021    0.631533    0.801233   -0.079592   -0.014026    0.025913
    9.100000    0.636933    0.782068    0.948938   -0.165042   -0.072736    0.018446
    9.200000    0.642864    0.701702    0.961317   -0.157199   -0.011930    0.058652
    9.300000    0.727178    0.754846    1.031513   -0.186735    0.049334    0.033619
    9.400000    0.898465    0.834009    1.261683   -0.227302    0.036273    0.125219
    9.500000    0.787143    0.719394    1.083373   -0.219652    0.002716    0.094399
    9.600000    0.804436    0.981340    1.243166   -0.322017   -0.181482    0.149087
    9.700000    0.819871    1.061235    1.140794   -0.185023   -0.170708    0.086494
    9.800000    1.018220    1.260304    1.118243   -0.294101   -0.192040    0.037985
    9.900000    0.855090    0.958673    0.933676   -0.145056   -0.084290    0.008207
   10.000000    1.030448    0.941726    0.936280   -0.040691   -0.076493   -0.059648
   10.100000    1.070603    1.067681    1.061370    0.125302   -0.081723   -0.069159
   10.200000    1.127363    1.390126    1.184760    0.064118   -0.045776   -0.063396
   10.300000    1.012162    1.531299    1.106695    0.140991   -0.038994   -0.120690
   10.400000    1.079618    1.423922    0.969332    0.245509   -0.139438   -0.153878
   10.500000    1.258539    1.561221    1.016291    0.431150   -0.272080   -0.230221
   10.600000    1.434058    1.511352    1.140069    0.609882   -0.039640   -0.164253
   10.700000    1.318387    1.693336    1.027159    0.408362    0.059915    0.031832
   10.800000    1.237774    1.496201    1.009148    0.417040    0.104948   -0.015044
   10.900000    1.342321    1.545306    0.984991    0.541509    0.215578    0.047345
   11.000000    1.284362    1.415480    1.068650    0.444350    0.190628    0.035190
   11.100000    1.460887    1.365310    1.208827    0.483176    0.116964   -0.048445
   11.200000    1.226068    1.218557    1.276855    0.266780    0.074196    0.062656
   11.300000    1.261312    1.299156    1.097406    0.246282   -0.067792   -0.006763
   11.400000    1.478557    1.454832    1.350829    0.164274   -0.189353    0.030657
   11.500000    1.331769    1.233225    1.273492    0.135821   -0.198244    0.075596
   11.600000    1.410107    1.299202    1.324100    0.130636   -0.208944    0.075500
   11.700000    1.232328    1.069073    1.226100    0.148556   -0.031239    0.116399
   11.800000    1.085234    1.107403    1.059796    0.116611    0.023806    0.042777
   11.900000    1.079768    1.120925    1.115794    0.099960   -0.076663   -0.034000
   12.000000    1.128053    0.978941    1.023729    0.145697    0.051564   -0.044389
   12.100000    1.247322    1.171047    1.015043    0.202378    0.085863   -0.085113
   12.200000    1.035307    1.157382    0.993738    0.201502    0.024682   -0.025924
   12.300000    1.052665    1.187621    0.919193    0.236958    0.028867    0.022372
   12.400000    0.851957    0.928733    0.864704    0.151991   -0.013732    0.036053
   12.500000    1.053164    1.145901    0.930624    0.141640    0.021406   -0.021114
   12.600000    1.215832    1.287622    0.922457    0.061788    0.058632   -0.115867
   12.700000    1.185297    1.172571    1.017805    0.013947    0.092608   -0.062158
   13.000000    1.019648    1.181182    0.975599    0.228138   -0.019879    0.119425
   13.500000    1.079560    1.527344    0.938757    0.423646    0.060671   -0.018194
   14.000000    1.622633    1.468096    1.346069   -0.143956    0.175586   -0.253139
   14.500000    1.581129    1.485030    1.490334   -0.154993   -0.025191    0.240577
   15.000000    1.840771    1.946468    1.902299   -0.167731    0.229674   -0.016855
   15.500000    1.582821    1.731968    1.831607   -0.172095   -0.028455    0.042002
   16.000000    1.714010    1.769594    1.657283    0.157135    0.102377    0.030610
   16.500000    1.730933    2.004728    1.681987    0.240853    0.065517   -0.059021
   17.000000    2.038412    2.219343    2.034566    0.188520   -0.167012   -0.148233
   17.500000    1.960501    1.941497    1.960697   -0.080085   -0.053060   -0.027979
   18.000000    1.673249    1.657719    1.950052   -0.136961   -0.056703    0.074143
   18.500000    1.475748    1.410537    1.757124    0.087144   -0.020576   -0.164841
   19.000000    1.487306    1.646510    1.475162    0.272151    0.125328   -0.020745
   19.500000    1.347504    1.546504    1.388111    0.209630    0.071012    0.049059
   20.000000    1.226558    1.626866    1.401461    0.105476    0.040358    0.069175
   20.500000    1.156955    1.442570    1.265033    0.160858    0.068218   -0.050414
   21.000000    1.164904    1.208619    1.265500    0.090931   -0.051749   -0.008045
   21.500000    1.126010    0.998567    1.000464    0.116560   -0.047805   -0.038198
   22.000000    0.958879    0.982744    0.905910    0.029009    0.016946   -0.037399
   22.500000    0.963560    0.949781    0.951234    0.019570    0.049070    0.044774
   23.000000    0.797250    0.793657    0.850172   -0.016950    0.017836   -0.016946
   23.500000    0.749990    0.752256    0.780094    0.010268    0.024175    0.002987
```

Every transition under 30 eV was moved up by the 1.168 eV that brings the gap to HSE06's, with its dipole kept, and ε₁ was found again. That takes the mean static permittivity from 2.96 to 2.72, with principal values from 2.43 to 3.09.

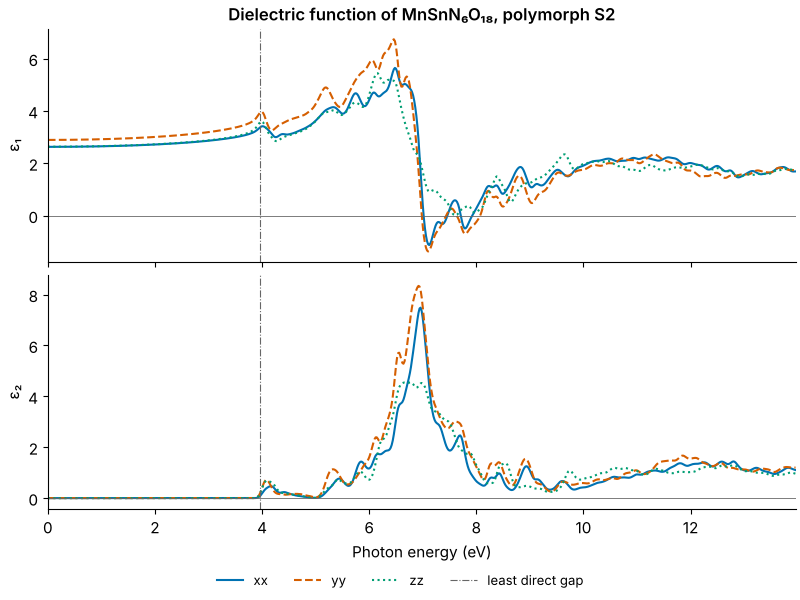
The real (top) and imaginary (bottom) diagonal parts of the dielectric tensor from independent transitions in r²SCAN+rVV10+U, moved up by 1.17 eV to HSE06's gap, smoothed by 0.05 eV.

The table gives the tensor that results, in the axes above, each value as a mean over 0.02 eV. The complex index is n + ik = √ε, the absorption coefficient is α = 4πk/λ, and the reflectance face on is |(√ε − 1)/(√ε + 1)|². In the table n, k and α are those of the mean of the tensor's diagonal, and R is the mean over its three principal polarisations.

| Energy (eV) | ε₁ xx | ε₁ yy | ε₁ zz | ε₁ xy | ε₁ xz | ε₁ yz | ε₂ xx | ε₂ yy | ε₂ zz | ε₂ xy | ε₂ xz | ε₂ yz | n | k | α (1/µm) | R (%) |
| --- | --- | --- | --- | --- | --- | --- | --- | --- | --- | --- | --- | --- | --- | --- | --- | --- |
| 0.0 | 2.63 | 2.89 | 2.63 | 0.30 | 0.04 | 0.05 | 0.00 | 0.00 | 0.00 | 0.00 | 0.00 | 0.00 | 1.648 | 0.000 | 0.00 | 6.0 |
| 0.5 | 2.63 | 2.90 | 2.64 | 0.30 | 0.04 | 0.05 | 0.00 | 0.00 | 0.00 | 0.00 | 0.00 | 0.00 | 1.650 | 0.000 | 0.00 | 6.0 |
| 1.0 | 2.65 | 2.92 | 2.65 | 0.30 | 0.04 | 0.05 | 0.00 | 0.00 | 0.00 | 0.00 | 0.00 | 0.00 | 1.655 | 0.000 | 0.00 | 6.1 |
| 1.5 | 2.67 | 2.95 | 2.68 | 0.31 | 0.04 | 0.05 | 0.00 | 0.00 | 0.00 | 0.00 | 0.00 | 0.00 | 1.664 | 0.000 | 0.00 | 6.2 |
| 2.0 | 2.72 | 3.00 | 2.72 | 0.32 | 0.05 | 0.05 | 0.00 | 0.00 | 0.00 | 0.00 | 0.00 | 0.00 | 1.677 | 0.000 | 0.00 | 6.4 |
| 2.5 | 2.77 | 3.08 | 2.78 | 0.34 | 0.05 | 0.06 | 0.00 | 0.00 | 0.00 | 0.00 | 0.00 | 0.00 | 1.697 | 0.000 | 0.00 | 6.7 |
| 3.0 | 2.86 | 3.19 | 2.87 | 0.35 | 0.06 | 0.07 | 0.00 | 0.00 | 0.00 | 0.00 | 0.00 | 0.00 | 1.725 | 0.000 | 0.00 | 7.1 |
| 3.1 | 2.88 | 3.22 | 2.90 | 0.36 | 0.06 | 0.07 | 0.00 | 0.00 | 0.00 | 0.00 | 0.00 | 0.00 | 1.732 | 0.000 | 0.00 | 7.2 |
| 3.2 | 2.91 | 3.25 | 2.92 | 0.36 | 0.07 | 0.07 | 0.00 | 0.00 | 0.00 | 0.00 | 0.00 | 0.00 | 1.739 | 0.000 | 0.00 | 7.3 |
| 3.3 | 2.93 | 3.28 | 2.95 | 0.36 | 0.07 | 0.07 | 0.00 | 0.00 | 0.00 | 0.00 | 0.00 | 0.00 | 1.748 | 0.000 | 0.00 | 7.4 |
| 3.4 | 2.96 | 3.32 | 2.99 | 0.36 | 0.08 | 0.08 | 0.00 | 0.00 | 0.00 | 0.00 | 0.00 | 0.00 | 1.757 | 0.000 | 0.00 | 7.5 |
| 3.5 | 2.99 | 3.36 | 3.02 | 0.37 | 0.08 | 0.08 | 0.00 | 0.00 | 0.00 | 0.00 | 0.00 | 0.00 | 1.768 | 0.000 | 0.00 | 7.7 |
| 3.6 | 3.03 | 3.41 | 3.07 | 0.36 | 0.09 | 0.09 | 0.00 | 0.00 | 0.00 | 0.00 | 0.00 | 0.00 | 1.781 | 0.000 | 0.00 | 7.9 |
| 3.7 | 3.08 | 3.48 | 3.13 | 0.36 | 0.10 | 0.09 | 0.00 | 0.00 | 0.00 | 0.00 | 0.00 | 0.00 | 1.797 | 0.000 | 0.00 | 8.1 |
| 3.8 | 3.14 | 3.56 | 3.21 | 0.34 | 0.12 | 0.11 | 0.00 | 0.00 | 0.00 | 0.00 | 0.00 | 0.00 | 1.818 | 0.000 | 0.00 | 8.4 |
| 3.9 | 3.24 | 3.71 | 3.35 | 0.30 | 0.15 | 0.14 | 0.00 | 0.00 | 0.00 | 0.00 | 0.00 | 0.00 | 1.854 | 0.000 | 0.00 | 8.9 |
| 4.0 | 3.52 | 4.21 | 3.82 | 0.07 | 0.27 | 0.24 | 0.17 | 0.39 | 0.43 | -0.20 | 0.09 | 0.10 | 1.964 | 0.084 | 3.40 | 10.6 |
| 4.1 | 3.27 | 3.39 | 3.12 | 0.54 | 0.17 | 0.03 | 0.42 | 0.83 | 0.76 | -0.41 | 0.15 | 0.32 | 1.815 | 0.185 | 7.69 | 9.0 |
| 4.2 | 2.99 | 3.22 | 2.96 | 0.61 | 0.09 | -0.25 | 0.51 | 0.27 | 0.64 | -0.17 | 0.41 | -0.04 | 1.754 | 0.135 | 5.75 | 7.8 |
| 4.3 | 3.02 | 3.46 | 2.85 | 0.65 | -0.16 | 0.12 | 0.16 | 0.14 | 0.21 | -0.10 | 0.13 | -0.06 | 1.764 | 0.049 | 2.13 | 7.7 |
| 4.4 | 3.14 | 3.53 | 2.99 | 0.69 | -0.08 | 0.04 | 0.30 | 0.14 | 0.22 | -0.11 | 0.10 | -0.04 | 1.795 | 0.061 | 2.71 | 8.1 |
| 4.5 | 3.10 | 3.68 | 3.09 | 0.69 | -0.08 | 0.09 | 0.16 | 0.15 | 0.17 | -0.02 | 0.04 | -0.05 | 1.815 | 0.045 | 2.03 | 8.3 |
| 4.6 | 3.14 | 3.73 | 3.13 | 0.68 | -0.01 | 0.14 | 0.12 | 0.15 | 0.10 | 0.02 | -0.03 | 0.01 | 1.826 | 0.034 | 1.57 | 8.5 |
| 4.7 | 3.23 | 3.76 | 3.16 | 0.67 | 0.02 | 0.12 | 0.08 | 0.13 | 0.10 | 0.03 | 0.01 | 0.01 | 1.840 | 0.028 | 1.31 | 8.7 |
| 4.8 | 3.32 | 3.81 | 3.27 | 0.62 | 0.03 | 0.12 | 0.05 | 0.12 | 0.07 | 0.04 | -0.01 | 0.01 | 1.863 | 0.022 | 1.07 | 9.0 |
| 4.9 | 3.45 | 4.01 | 3.42 | 0.66 | 0.04 | 0.13 | 0.03 | 0.11 | 0.02 | 0.03 | 0.00 | -0.01 | 1.904 | 0.014 | 0.70 | 9.6 |
| 5.0 | 3.62 | 4.24 | 3.60 | 0.70 | 0.05 | 0.17 | 0.00 | 0.00 | 0.00 | 0.00 | 0.00 | 0.00 | 1.955 | 0.000 | 0.01 | 10.3 |
| 5.1 | 3.84 | 4.65 | 3.86 | 0.77 | 0.04 | 0.24 | 0.05 | 0.13 | 0.12 | 0.00 | -0.02 | 0.06 | 2.029 | 0.025 | 1.30 | 11.4 |
| 5.2 | 4.06 | 5.03 | 3.97 | 0.82 | 0.10 | 0.22 | 0.26 | 0.78 | 0.39 | 0.09 | -0.08 | 0.23 | 2.090 | 0.114 | 6.00 | 12.4 |
| 5.3 | 4.14 | 4.51 | 3.96 | 0.91 | 0.22 | -0.07 | 0.44 | 1.20 | 0.44 | 0.03 | -0.08 | 0.19 | 2.057 | 0.169 | 9.06 | 12.1 |
| 5.4 | 4.08 | 4.20 | 3.94 | 0.92 | 0.29 | -0.03 | 0.76 | 1.11 | 0.88 | 0.16 | 0.25 | -0.23 | 2.031 | 0.226 | 12.35 | 11.9 |
| 5.5 | 3.79 | 4.18 | 3.80 | 0.81 | 0.09 | 0.20 | 0.69 | 0.62 | 0.63 | 0.17 | 0.20 | -0.14 | 1.987 | 0.163 | 9.07 | 11.1 |
| 5.6 | 4.05 | 4.61 | 4.00 | 0.86 | 0.12 | 0.34 | 0.42 | 0.50 | 0.57 | 0.07 | 0.12 | -0.05 | 2.059 | 0.121 | 6.89 | 12.0 |
| 5.7 | 4.68 | 5.03 | 4.45 | 1.15 | 0.24 | 0.33 | 0.57 | 0.57 | 0.69 | -0.01 | 0.14 | -0.05 | 2.176 | 0.139 | 8.06 | 13.7 |
| 5.8 | 4.68 | 5.29 | 4.41 | 1.18 | 0.31 | 0.54 | 1.42 | 0.89 | 1.02 | 0.31 | 0.32 | 0.05 | 2.204 | 0.252 | 14.83 | 14.4 |
| 5.9 | 4.03 | 5.49 | 4.06 | 1.33 | -0.07 | 0.53 | 1.43 | 1.32 | 0.95 | 0.33 | 0.19 | 0.06 | 2.147 | 0.288 | 17.20 | 13.7 |
| 6.0 | 4.35 | 5.89 | 4.54 | 1.48 | 0.19 | 0.81 | 1.18 | 1.59 | 0.66 | 0.33 | 0.31 | 0.34 | 2.235 | 0.256 | 15.55 | 14.7 |
| 6.1 | 4.95 | 6.07 | 5.30 | 1.81 | 0.06 | 0.64 | 1.81 | 2.60 | 1.22 | 1.04 | 0.42 | 0.95 | 2.366 | 0.397 | 24.53 | 17.1 |
| 6.2 | 4.48 | 5.42 | 5.39 | 1.21 | 0.08 | -0.12 | 1.58 | 1.73 | 2.50 | 0.95 | 0.72 | 1.10 | 2.297 | 0.421 | 26.48 | 16.8 |
| 6.3 | 4.74 | 6.13 | 5.23 | 1.16 | -0.33 | 0.02 | 1.96 | 3.01 | 2.19 | 1.34 | 0.48 | 0.26 | 2.371 | 0.504 | 32.17 | 18.1 |
| 6.4 | 5.10 | 6.49 | 5.14 | 1.15 | -0.22 | 0.26 | 1.90 | 3.74 | 3.55 | 0.89 | 0.54 | 1.30 | 2.443 | 0.627 | 40.66 | 19.9 |
| 6.5 | 6.18 | 7.45 | 5.50 | 2.08 | -0.39 | 0.06 | 3.11 | 5.56 | 4.17 | 1.47 | 0.56 | 1.61 | 2.651 | 0.808 | 53.21 | 23.5 |
| 6.6 | 4.67 | 4.11 | 4.02 | 0.82 | -0.98 | -1.43 | 3.58 | 5.00 | 4.43 | 1.78 | -0.03 | 1.06 | 2.275 | 0.953 | 63.74 | 22.2 |
| 6.7 | 5.06 | 5.55 | 3.02 | 1.67 | 0.07 | -1.10 | 4.85 | 5.89 | 4.64 | 1.85 | -0.22 | 0.82 | 2.387 | 1.074 | 72.94 | 24.3 |
| 6.8 | 5.05 | 4.27 | 2.46 | 1.25 | -1.11 | -1.36 | 5.32 | 7.79 | 4.72 | 3.10 | 0.62 | 0.07 | 2.351 | 1.265 | 87.17 | 25.9 |
| 6.9 | 3.58 | 2.25 | 2.37 | -0.54 | -1.66 | -1.18 | 6.18 | 7.81 | 3.85 | 3.24 | -0.55 | -0.21 | 2.154 | 1.381 | 96.55 | 26.3 |
| 7.0 | -0.19 | -1.14 | 1.67 | -2.00 | 0.06 | -0.28 | 6.66 | 6.81 | 4.26 | 2.54 | -1.69 | -0.90 | 1.736 | 1.703 | 120.81 | 30.6 |
| 7.1 | -1.50 | -1.67 | 0.69 | -1.75 | 1.20 | -0.04 | 4.96 | 5.26 | 4.01 | 2.02 | -1.15 | -0.65 | 1.412 | 1.679 | 120.81 | 32.0 |
| 7.2 | -0.60 | -0.78 | 1.08 | -1.80 | 0.87 | -0.32 | 3.02 | 3.63 | 3.39 | 1.01 | 0.05 | -0.35 | 1.274 | 1.313 | 95.85 | 27.0 |
| 7.3 | -0.03 | -0.59 | 0.90 | -1.27 | 0.83 | 0.26 | 3.08 | 3.45 | 3.40 | 0.70 | 0.44 | -0.71 | 1.305 | 1.269 | 93.86 | 25.3 |
| 7.4 | -0.33 | -0.15 | 0.66 | -1.01 | 0.42 | 0.49 | 2.23 | 3.07 | 3.05 | 0.23 | 0.39 | 0.00 | 1.192 | 1.167 | 87.56 | 24.5 |
| 7.5 | 0.35 | 0.37 | 0.37 | -0.45 | 0.05 | 0.47 | 1.85 | 2.98 | 3.42 | 0.50 | 0.17 | 0.49 | 1.252 | 1.098 | 83.49 | 20.3 |
| 7.6 | 0.65 | 0.07 | -0.12 | -0.45 | 0.25 | -0.05 | 2.24 | 3.36 | 2.63 | 1.01 | 0.28 | 0.56 | 1.215 | 1.130 | 87.03 | 20.9 |
| 7.7 | 0.39 | -0.05 | 0.29 | -0.84 | 0.12 | -0.43 | 2.95 | 3.18 | 1.87 | 1.58 | 0.41 | 0.33 | 1.201 | 1.110 | 86.62 | 19.5 |
| 7.8 | -0.58 | -0.81 | 0.23 | -1.64 | -0.15 | -0.34 | 1.46 | 2.22 | 1.77 | 0.55 | 0.29 | -0.16 | 0.858 | 1.060 | 83.81 | 24.1 |
| 7.9 | -0.01 | -0.33 | 0.35 | -1.14 | -0.10 | -0.25 | 0.99 | 1.81 | 2.11 | 0.07 | 0.18 | -0.34 | 0.906 | 0.904 | 72.40 | 22.3 |
| 8.0 | 0.27 | -0.18 | 0.17 | -1.02 | -0.16 | -0.03 | 0.65 | 1.25 | 1.23 | 0.03 | 0.10 | -0.08 | 0.753 | 0.694 | 56.24 | 20.5 |
| 8.1 | 0.60 | 0.03 | 0.21 | -1.00 | -0.21 | -0.13 | 0.53 | 0.76 | 0.99 | 0.05 | 0.01 | 0.15 | 0.739 | 0.515 | 42.32 | 19.0 |
| 8.2 | 1.24 | 1.25 | 0.84 | -1.19 | 0.13 | -0.57 | 0.48 | 0.77 | 0.49 | -0.21 | 0.02 | -0.03 | 1.087 | 0.267 | 22.16 | 10.9 |
| 8.3 | 0.80 | 0.28 | 0.95 | -0.29 | -0.21 | 0.05 | 0.86 | 1.45 | 0.56 | -0.68 | 0.23 | -0.47 | 0.962 | 0.496 | 41.74 | 7.9 |
| 8.4 | 1.41 | 1.02 | 1.84 | -0.48 | -0.31 | -0.05 | 1.05 | 1.51 | 1.37 | -0.73 | -0.01 | -0.45 | 1.296 | 0.506 | 43.08 | 6.9 |
| 8.5 | 0.69 | 0.22 | 1.14 | 0.47 | -0.15 | 0.19 | 0.55 | 0.91 | 0.90 | 0.02 | -0.14 | -0.16 | 0.928 | 0.424 | 36.56 | 8.6 |
| 8.6 | 1.07 | 0.56 | 0.48 | 0.03 | 0.01 | 0.31 | 0.38 | 0.61 | 1.21 | 0.19 | -0.10 | -0.07 | 0.926 | 0.396 | 34.48 | 5.2 |
| 8.7 | 1.55 | 1.25 | 0.63 | 0.17 | 0.05 | 0.17 | 0.29 | 0.42 | 0.40 | 0.07 | -0.03 | 0.03 | 1.083 | 0.172 | 15.14 | 1.9 |
| 8.8 | 1.87 | 1.59 | 1.02 | 0.32 | -0.04 | 0.11 | 0.65 | 1.03 | 0.43 | 0.54 | 0.09 | 0.08 | 1.254 | 0.281 | 25.06 | 3.2 |
| 8.9 | 1.74 | 1.20 | 1.26 | -0.13 | -0.08 | 0.08 | 1.35 | 1.71 | 0.51 | 0.93 | 0.02 | 0.17 | 1.272 | 0.467 | 42.11 | 6.1 |
| 9.0 | 0.99 | 0.49 | 1.23 | -0.73 | -0.05 | -0.05 | 1.17 | 1.36 | 0.52 | 0.79 | -0.01 | 0.15 | 1.064 | 0.478 | 43.58 | 7.9 |
| 9.1 | 1.34 | 0.68 | 1.39 | -0.59 | -0.10 | -0.10 | 0.56 | 0.52 | 0.39 | 0.06 | -0.08 | 0.05 | 1.090 | 0.223 | 20.54 | 4.1 |
| 9.2 | 1.11 | 0.93 | 1.47 | -0.58 | 0.04 | 0.00 | 0.57 | 0.54 | 0.42 | 0.22 | -0.05 | -0.06 | 1.107 | 0.231 | 21.53 | 3.6 |
| 9.3 | 1.25 | 0.96 | 1.57 | -0.68 | -0.03 | -0.10 | 0.32 | 0.33 | 0.23 | 0.11 | -0.02 | 0.01 | 1.131 | 0.129 | 12.13 | 3.2 |
| 9.4 | 1.55 | 1.30 | 1.76 | -0.66 | 0.01 | -0.02 | 0.31 | 0.24 | 0.25 | 0.05 | -0.04 | -0.04 | 1.244 | 0.107 | 10.17 | 2.3 |
| 9.5 | 1.79 | 1.67 | 2.02 | -0.72 | 0.05 | -0.06 | 0.48 | 0.39 | 0.28 | -0.14 | 0.07 | -0.12 | 1.359 | 0.142 | 13.66 | 3.1 |
| 9.6 | 1.59 | 1.55 | 2.34 | -0.38 | -0.22 | 0.21 | 0.75 | 0.71 | 0.44 | -0.45 | 0.05 | -0.12 | 1.371 | 0.230 | 22.38 | 3.8 |
| 9.7 | 1.42 | 1.49 | 2.39 | -0.12 | -0.06 | 0.11 | 0.63 | 0.65 | 1.07 | -0.29 | -0.20 | 0.18 | 1.361 | 0.288 | 28.35 | 3.9 |
| 9.8 | 1.64 | 1.62 | 1.69 | -0.20 | 0.10 | -0.16 | 0.32 | 0.54 | 0.97 | -0.07 | -0.11 | 0.12 | 1.305 | 0.233 | 23.12 | 3.0 |
| 9.9 | 1.87 | 1.74 | 1.82 | -0.28 | 0.13 | -0.11 | 0.37 | 0.56 | 0.69 | -0.18 | 0.01 | 0.01 | 1.360 | 0.197 | 19.81 | 3.1 |
| 10.0 | 1.90 | 1.74 | 2.01 | -0.12 | 0.04 | -0.07 | 0.40 | 0.59 | 0.73 | -0.17 | 0.04 | -0.03 | 1.389 | 0.207 | 20.96 | 3.4 |
| 10.1 | 2.03 | 1.85 | 2.02 | -0.14 | 0.00 | -0.07 | 0.45 | 0.55 | 0.78 | -0.09 | 0.02 | 0.05 | 1.417 | 0.209 | 21.42 | 3.7 |
| 10.2 | 2.10 | 1.95 | 2.09 | -0.18 | 0.00 | -0.08 | 0.55 | 0.71 | 0.89 | -0.08 | 0.00 | -0.07 | 1.452 | 0.247 | 25.55 | 4.4 |
| 10.3 | 2.08 | 1.87 | 2.09 | -0.14 | 0.03 | 0.00 | 0.63 | 0.78 | 1.03 | -0.17 | 0.02 | -0.04 | 1.446 | 0.281 | 29.32 | 4.6 |
| 10.4 | 2.16 | 1.96 | 2.06 | -0.12 | 0.03 | -0.02 | 0.67 | 0.69 | 0.96 | -0.14 | 0.05 | 0.00 | 1.459 | 0.265 | 27.96 | 4.6 |
| 10.5 | 2.19 | 2.02 | 2.10 | -0.10 | 0.06 | -0.08 | 0.79 | 0.81 | 1.12 | -0.20 | 0.07 | 0.05 | 1.482 | 0.306 | 32.55 | 5.3 |
| 10.6 | 2.07 | 1.98 | 1.89 | -0.05 | -0.03 | -0.11 | 0.84 | 0.74 | 1.25 | -0.20 | 0.10 | 0.02 | 1.444 | 0.327 | 35.13 | 5.1 |
| 10.7 | 2.10 | 2.23 | 1.92 | -0.05 | -0.02 | -0.19 | 0.79 | 0.81 | 1.11 | -0.27 | 0.07 | -0.03 | 1.476 | 0.307 | 33.25 | 5.3 |
| 10.8 | 2.08 | 2.13 | 1.77 | 0.17 | -0.09 | -0.11 | 0.81 | 1.00 | 1.18 | -0.29 | 0.17 | -0.21 | 1.453 | 0.344 | 37.63 | 5.6 |
| 10.9 | 2.20 | 2.11 | 1.72 | 0.14 | -0.14 | -0.04 | 0.80 | 0.96 | 1.09 | -0.13 | 0.04 | -0.21 | 1.455 | 0.327 | 36.08 | 5.3 |
| 11.0 | 2.13 | 1.96 | 1.70 | 0.28 | -0.13 | 0.07 | 0.97 | 1.14 | 1.13 | -0.21 | 0.01 | -0.17 | 1.439 | 0.376 | 41.92 | 5.8 |
| 11.1 | 2.22 | 2.02 | 1.73 | 0.36 | -0.15 | 0.05 | 0.89 | 0.91 | 0.88 | -0.11 | -0.01 | -0.07 | 1.445 | 0.310 | 34.84 | 5.0 |
| 11.2 | 2.19 | 2.22 | 1.91 | 0.38 | -0.11 | 0.02 | 1.08 | 0.99 | 0.95 | -0.01 | -0.06 | -0.10 | 1.491 | 0.338 | 38.40 | 5.7 |
| 11.3 | 2.15 | 2.35 | 1.94 | 0.30 | -0.08 | 0.05 | 1.09 | 1.12 | 1.15 | 0.11 | -0.04 | -0.08 | 1.512 | 0.370 | 42.41 | 6.2 |
| 11.4 | 2.07 | 2.22 | 1.75 | 0.32 | -0.12 | 0.03 | 1.07 | 1.45 | 1.13 | 0.05 | -0.08 | -0.07 | 1.477 | 0.412 | 47.56 | 6.3 |
| 11.5 | 2.16 | 2.08 | 1.70 | 0.43 | -0.09 | -0.04 | 1.03 | 1.47 | 1.09 | 0.18 | -0.17 | -0.11 | 1.466 | 0.407 | 47.49 | 6.1 |
| 11.6 | 2.25 | 2.06 | 1.76 | 0.42 | -0.04 | 0.01 | 1.18 | 1.49 | 0.98 | 0.31 | -0.19 | -0.21 | 1.481 | 0.412 | 48.42 | 6.3 |
| 11.7 | 2.22 | 2.00 | 1.83 | 0.40 | 0.06 | 0.23 | 1.18 | 1.41 | 0.94 | 0.41 | -0.19 | -0.19 | 1.475 | 0.399 | 47.26 | 6.1 |
| 11.8 | 2.07 | 2.08 | 1.80 | 0.14 | 0.22 | 0.27 | 1.38 | 1.62 | 1.04 | 0.61 | -0.07 | 0.02 | 1.481 | 0.455 | 54.42 | 6.9 |
| 11.9 | 1.91 | 1.66 | 1.82 | 0.04 | 0.10 | 0.20 | 1.25 | 1.66 | 1.01 | 0.39 | 0.02 | 0.09 | 1.417 | 0.460 | 55.51 | 6.5 |
| 12.0 | 2.05 | 1.76 | 1.88 | 0.11 | 0.13 | 0.20 | 1.32 | 1.58 | 1.04 | 0.49 | 0.02 | 0.16 | 1.451 | 0.453 | 55.16 | 6.6 |
| 12.1 | 1.93 | 1.67 | 1.97 | -0.05 | 0.06 | 0.07 | 1.35 | 1.60 | 1.04 | 0.55 | 0.06 | 0.23 | 1.439 | 0.463 | 56.79 | 6.9 |
| 12.2 | 1.95 | 1.46 | 1.95 | -0.15 | -0.02 | -0.10 | 1.41 | 1.41 | 1.24 | 0.47 | 0.05 | 0.20 | 1.418 | 0.477 | 58.94 | 7.0 |
| 12.3 | 1.74 | 1.49 | 1.84 | -0.29 | 0.08 | -0.12 | 1.43 | 1.41 | 1.23 | 0.44 | 0.00 | 0.15 | 1.389 | 0.489 | 61.01 | 7.1 |
| 12.4 | 1.80 | 1.58 | 1.73 | -0.25 | 0.01 | -0.20 | 1.21 | 1.23 | 1.26 | 0.24 | 0.05 | 0.04 | 1.379 | 0.448 | 56.26 | 6.2 |
| 12.5 | 1.96 | 1.69 | 1.87 | -0.24 | 0.03 | -0.21 | 1.34 | 1.35 | 1.16 | 0.19 | -0.02 | -0.15 | 1.429 | 0.450 | 56.96 | 6.5 |
| 12.6 | 1.73 | 1.45 | 1.70 | -0.16 | 0.06 | -0.07 | 1.49 | 1.40 | 1.30 | 0.23 | 0.05 | -0.23 | 1.372 | 0.509 | 65.01 | 6.9 |
| 12.7 | 1.70 | 1.46 | 1.69 | -0.16 | 0.03 | 0.05 | 1.26 | 1.09 | 1.16 | 0.17 | 0.05 | -0.12 | 1.344 | 0.435 | 55.99 | 5.5 |
| 12.8 | 1.69 | 1.46 | 1.60 | -0.13 | 0.00 | 0.16 | 1.60 | 1.27 | 1.36 | 0.17 | 0.07 | -0.20 | 1.361 | 0.518 | 67.22 | 7.0 |
| 12.9 | 1.47 | 1.61 | 1.50 | -0.16 | -0.08 | 0.16 | 1.22 | 1.15 | 1.20 | 0.12 | 0.08 | 0.00 | 1.316 | 0.452 | 59.05 | 5.6 |
| 13.0 | 1.57 | 1.61 | 1.54 | -0.12 | -0.09 | 0.07 | 1.06 | 1.12 | 0.99 | 0.10 | 0.02 | 0.01 | 1.317 | 0.401 | 52.88 | 4.8 |
| 13.1 | 1.67 | 1.55 | 1.55 | -0.06 | -0.07 | 0.17 | 1.05 | 1.05 | 1.10 | 0.10 | -0.03 | -0.02 | 1.324 | 0.402 | 53.36 | 4.9 |
| 13.2 | 1.70 | 1.73 | 1.55 | -0.02 | -0.05 | 0.12 | 1.24 | 1.05 | 1.01 | 0.20 | -0.07 | 0.08 | 1.352 | 0.408 | 54.60 | 5.1 |
| 13.3 | 1.54 | 1.72 | 1.59 | -0.08 | 0.03 | 0.03 | 1.12 | 1.17 | 1.00 | 0.20 | -0.06 | 0.07 | 1.335 | 0.410 | 55.21 | 5.0 |
| 13.4 | 1.63 | 1.65 | 1.57 | -0.09 | 0.06 | 0.04 | 1.05 | 1.13 | 1.05 | 0.24 | -0.01 | 0.03 | 1.334 | 0.403 | 54.79 | 5.0 |
| 13.5 | 1.62 | 1.58 | 1.61 | -0.18 | 0.02 | 0.02 | 0.99 | 1.10 | 0.87 | 0.22 | 0.05 | 0.03 | 1.321 | 0.374 | 51.14 | 4.6 |
| 13.6 | 1.84 | 1.85 | 1.76 | -0.15 | -0.06 | 0.05 | 0.94 | 1.02 | 0.91 | 0.17 | -0.02 | -0.02 | 1.392 | 0.343 | 47.34 | 4.7 |
| 13.7 | 1.83 | 1.80 | 1.72 | -0.22 | -0.04 | 0.06 | 1.04 | 1.21 | 0.93 | 0.13 | -0.04 | 0.05 | 1.388 | 0.382 | 53.04 | 5.2 |
| 13.8 | 1.80 | 1.73 | 1.81 | -0.17 | 0.05 | 0.07 | 1.24 | 1.26 | 0.97 | 0.03 | -0.12 | 0.05 | 1.396 | 0.413 | 57.80 | 5.6 |
| 13.9 | 1.65 | 1.74 | 1.71 | -0.04 | 0.12 | -0.01 | 1.16 | 1.20 | 1.06 | 0.04 | -0.01 | 0.08 | 1.370 | 0.416 | 58.60 | 5.4 |
| 14.0 | 1.68 | 1.76 | 1.82 | 0.04 | 0.11 | 0.03 | 1.10 | 1.21 | 0.96 | 0.08 | 0.00 | 0.01 | 1.382 | 0.394 | 55.91 | 5.2 |
| 14.5 | 1.99 | 2.02 | 1.95 | -0.04 | -0.07 | -0.05 | 1.03 | 1.20 | 0.79 | 0.37 | -0.01 | 0.08 | 1.452 | 0.346 | 50.86 | 5.4 |
| 15.0 | 2.25 | 1.86 | 2.29 | -0.55 | -0.09 | 0.07 | 1.04 | 1.19 | 1.11 | 0.12 | 0.02 | -0.02 | 1.506 | 0.371 | 56.35 | 6.5 |
| 15.5 | 1.96 | 2.00 | 2.08 | -0.14 | 0.31 | 0.02 | 1.70 | 1.38 | 1.48 | -0.36 | 0.31 | -0.13 | 1.506 | 0.505 | 79.39 | 7.8 |
| 16.0 | 1.47 | 1.93 | 2.07 | -0.02 | -0.09 | 0.12 | 1.98 | 1.83 | 1.69 | -0.28 | 0.07 | 0.17 | 1.485 | 0.616 | 99.95 | 9.5 |
| 16.5 | 1.32 | 1.41 | 1.54 | 0.16 | -0.16 | 0.00 | 1.49 | 1.71 | 2.15 | 0.01 | 0.20 | 0.08 | 1.360 | 0.655 | 109.49 | 9.3 |
| 17.0 | 1.46 | 1.56 | 1.43 | 0.34 | -0.05 | 0.02 | 1.77 | 1.81 | 1.68 | 0.13 | 0.09 | 0.02 | 1.375 | 0.638 | 109.87 | 9.2 |
| 17.5 | 1.53 | 1.56 | 1.55 | 0.03 | -0.11 | -0.02 | 1.99 | 2.10 | 1.72 | 0.34 | -0.02 | 0.04 | 1.420 | 0.682 | 120.90 | 10.1 |
| 18.0 | 1.21 | 1.26 | 1.40 | -0.16 | -0.05 | -0.29 | 1.91 | 2.24 | 2.07 | 0.30 | 0.08 | 0.02 | 1.366 | 0.758 | 138.36 | 11.6 |
| 18.5 | 0.96 | 0.82 | 1.00 | -0.33 | 0.05 | -0.10 | 2.20 | 2.29 | 2.36 | 0.15 | 0.17 | -0.04 | 1.302 | 0.876 | 164.20 | 14.3 |
| 19.0 | 0.41 | 0.35 | 0.60 | 0.00 | 0.00 | 0.00 | 1.95 | 2.04 | 2.09 | -0.16 | 0.04 | -0.07 | 1.124 | 0.901 | 173.50 | 15.6 |
| 19.5 | 0.47 | 0.46 | 0.41 | 0.16 | -0.13 | 0.08 | 1.52 | 1.44 | 1.62 | 0.01 | -0.06 | -0.05 | 1.010 | 0.756 | 149.42 | 12.6 |
| 20.0 | 0.59 | 0.70 | 0.49 | 0.13 | -0.03 | 0.11 | 1.42 | 1.52 | 1.47 | 0.15 | -0.02 | 0.00 | 1.042 | 0.705 | 142.88 | 10.8 |
| 20.5 | 0.41 | 0.50 | 0.47 | 0.02 | 0.02 | -0.02 | 1.41 | 1.54 | 1.38 | 0.27 | 0.04 | 0.04 | 0.994 | 0.726 | 150.82 | 11.7 |
| 21.0 | 0.40 | 0.39 | 0.46 | -0.21 | -0.04 | 0.00 | 1.36 | 1.60 | 1.38 | 0.28 | 0.05 | 0.01 | 0.980 | 0.739 | 157.22 | 12.2 |
| 21.5 | 0.34 | 0.21 | 0.36 | -0.16 | -0.06 | -0.02 | 1.30 | 1.52 | 1.39 | 0.21 | -0.10 | 0.06 | 0.933 | 0.753 | 164.11 | 13.2 |
| 22.0 | 0.46 | 0.11 | 0.31 | -0.17 | 0.00 | -0.10 | 1.17 | 1.28 | 1.25 | 0.07 | -0.01 | 0.00 | 0.884 | 0.699 | 155.81 | 12.7 |
| 22.5 | 0.41 | 0.06 | 0.22 | -0.14 | 0.00 | -0.01 | 1.13 | 1.11 | 1.15 | 0.11 | -0.03 | -0.02 | 0.832 | 0.681 | 155.37 | 13.1 |
| 23.0 | 0.27 | 0.18 | 0.29 | -0.19 | 0.01 | -0.01 | 1.01 | 0.97 | 0.99 | 0.06 | -0.02 | -0.01 | 0.795 | 0.622 | 145.09 | 12.2 |
| 23.5 | 0.33 | 0.21 | 0.27 | -0.19 | 0.04 | 0.04 | 0.91 | 1.00 | 1.01 | 0.02 | 0.01 | -0.01 | 0.801 | 0.608 | 144.71 | 11.7 |
| 24.0 | 0.27 | 0.18 | 0.31 | -0.13 | -0.03 | 0.00 | 0.84 | 0.83 | 0.86 | 0.02 | 0.04 | 0.00 | 0.752 | 0.561 | 136.45 | 11.3 |
| 24.5 | 0.31 | 0.29 | 0.26 | -0.08 | -0.02 | 0.00 | 0.75 | 0.77 | 0.84 | 0.02 | -0.02 | 0.01 | 0.749 | 0.524 | 130.07 | 10.2 |
| 25.0 | 0.37 | 0.29 | 0.27 | -0.12 | -0.03 | -0.01 | 0.71 | 0.81 | 0.74 | -0.05 | -0.04 | -0.03 | 0.751 | 0.503 | 127.33 | 9.8 |

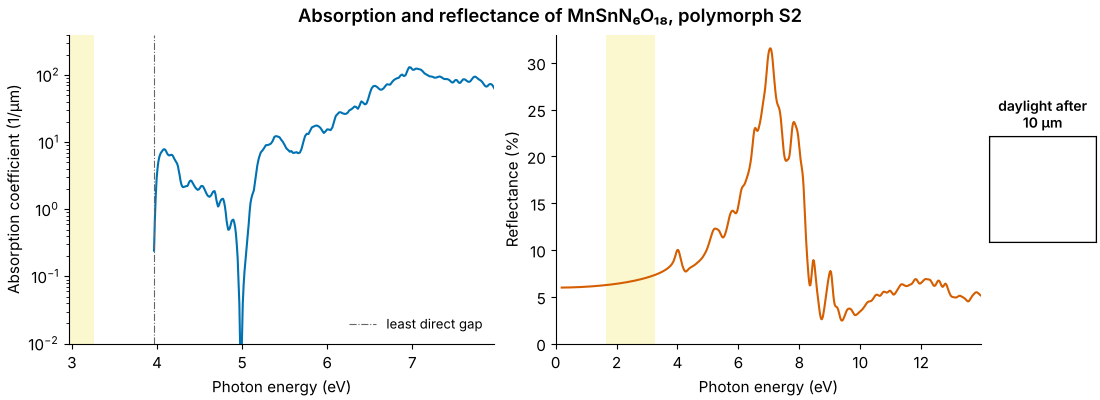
The absorption coefficient of the mean permittivity (left), and the reflectance face on as a mean over polarisations, smoothed by 0.05 eV (middle), moved up by 1.17 eV to HSE06's gap. Yellow marks the visible range. The square is the colour of daylight after 10 µm of the crystal, with no loss to reflection.

Daylight that has passed 10 µm of the crystal has the CIELAB coordinates L* 100, a* 0, b* 0, which is colourless. With no shift it has L* 100, a* -11, b* 22, which is yellow-green. Daylight and the eye are the CIE's standards, D65 and the observer of 1931. Excitons, which are left out, absorb below the gap, and so could colour it.

These are the most prominent peaks of the mean ε₂ between bands below 14 eV, after smoothing by 0.1 eV. The shares are those of the transitions within 0.25 eV of each, by the shells on which they start and end.

| Energy (eV) | ε₂ | Largest shares |
| --- | --- | --- |
| 4.12 | 0.48 | Mn d → O p 26%, O p → O p 22% and Mn d → N p 14% |
| 6.92 | 6.24 | O p → O p 47% and O p → N p 37% |
| 8.42 | 1.04 | O p → O p 39%, O p → N p 20% and O p → Sn s 11% |
| 8.92 | 0.93 | O p → O p 31%, O p → Mn d 23% and O p → N p 14% |
| 12.16 | 1.33 | O p → O p 31%, O p → Sn p 18% and O p → O s 8% |

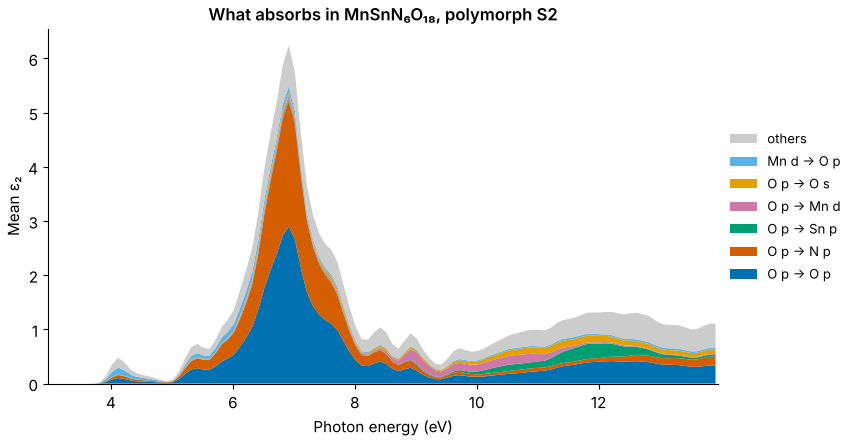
The mean ε₂, moved up by 1.17 eV to HSE06's gap, smoothed by 0.1 eV and split by the shells on which its transitions start and end. The shares are those at the coarser mesh's points, by the states' weights in the atoms' spheres.

#### Energy loss and films

A fast electron loses energy in proportion to −Im(1/ε), which peaks at a plasmon, where ε₁ passes through zero. A peak at which ε₁ stays far from zero comes from transitions between bands, and the main plasmon can lie above the range shown. Local fields, which are left out, move such peaks, and transitions above 30 eV count here only by their static part. The curve is highest near the end of its range, and isn't reliable there, since local fields can damp such a rise strongly and the calculated bands are running out.

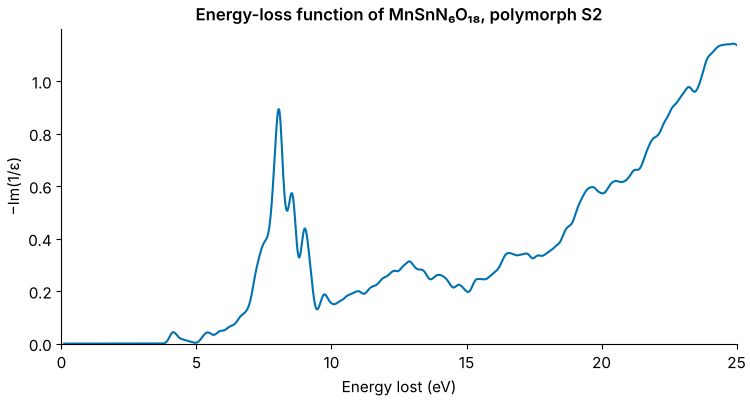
The loss function of the mean permittivity, as fast electrons would see it at small angles, moved up by 1.17 eV to HSE06's gap, smoothed by 0.1 eV.

| Peak (eV) | −Im(1/ε) | ε₁ there | ε₂ there |
| --- | --- | --- | --- |
| 8.04 | 0.89 | 0.19 | 0.94 |
| 12.88 | 0.31 | 1.51 | 1.17 |

A free-standing film of thickness d passes the share |(1 − r²) e^(iδ) / (1 − r² e^(2iδ))|² of the light, with r = (√ε − 1)/(√ε + 1) and δ = 2π √ε d/λ. The table gives it in %, for the mean permittivity.

| Wavelength (nm) | 50 nm | 200 nm | 1000 nm |
| --- | --- | --- | --- |
| 193 | 9.7 | 0.0 | 0.0 |
| 248 | 83.4 | 89.8 | 79.6 |
| 355 | 73.5 | 100.0 | 99.4 |
| 405 | 76.1 | 82.7 | 75.4 |
| 486 | 80.3 | 78.2 | 100.0 |
| 589 | 84.7 | 94.8 | 84.3 |
| 656 | 87.0 | 99.9 | 97.1 |
| 1064 | 94.2 | 80.8 | 96.6 |
| 1550 | 97.1 | 79.4 | 95.7 |
| 2500 | 98.9 | 87.1 | 83.8 |

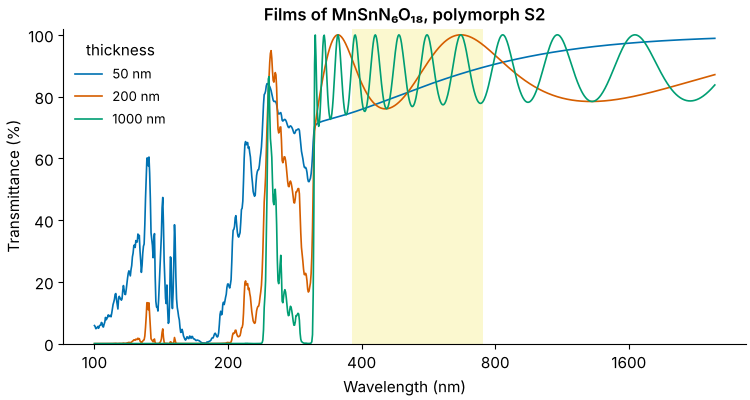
The transmittance of free-standing films of fine grains, with their interference fringes, moved up by 1.17 eV to HSE06's gap. Yellow marks the visible range.

#### Refractive index

Under the gap the principal indices are the roots of the tensor's eigenvalues, and the birefringence is the greatest less the least. The lattice's part, which lowers the index in the infrared, is left out.

| Wavelength (nm) | Least | Middle | Greatest | Mean | Birefringence |
| --- | --- | --- | --- | --- | --- |
| 355 | 1.662 | 1.733 | 1.899 | 1.765 | 0.237 |
| 405 | 1.627 | 1.696 | 1.856 | 1.726 | 0.229 |
| 486 | 1.601 | 1.668 | 1.821 | 1.697 | 0.220 |
| 589 | 1.586 | 1.650 | 1.799 | 1.679 | 0.213 |
| 656 | 1.580 | 1.644 | 1.791 | 1.672 | 0.211 |
| 1064 | 1.567 | 1.628 | 1.771 | 1.655 | 0.204 |
| 1550 | 1.563 | 1.624 | 1.764 | 1.650 | 0.202 |
| 2500 | 1.560 | 1.621 | 1.761 | 1.648 | 0.201 |
| 5000 | 1.559 | 1.620 | 1.759 | 1.646 | 0.200 |

The Abbe number is (n₅₈₉ − 1)/(n₄₈₆ − n₆₅₆) = 0.6786/0.02500 = 27. Infrared phonons and excitons, which are missing, would both lower it.

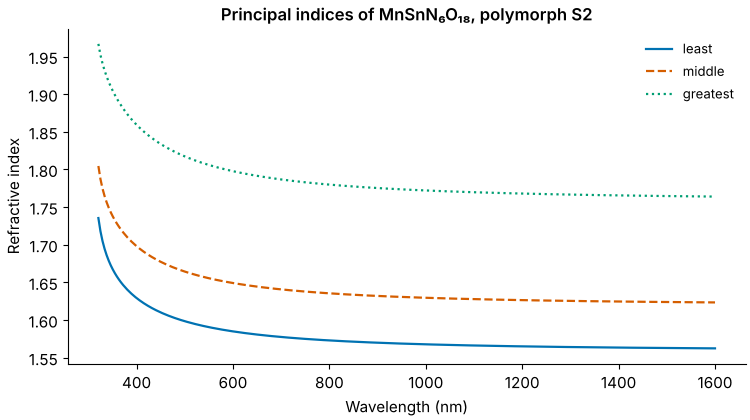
The three principal refractive indices where the crystal doesn't absorb by direct transitions, moved up by 1.17 eV to HSE06's gap. The lattice's part is left out.

Up to 2.97 eV the mean permittivity fits Sellmeier's form n² = 1.8816 + 0.8346 λ²/(λ² − 0.04026), with λ in µm, and misses by 1.7e-04 as a root mean square. From it come the group index, n − λ dn/dλ, and the dispersion of the group velocity, λ³/(2πc²) d²n/dλ². The lattice's part, which turns the dispersion negative in the infrared, is left out.

| Wavelength (nm) | Index | Group index | Dispersion (fs²/mm) |
| --- | --- | --- | --- |
| 486 | 1.699 | 1.821 | 393 |
| 589 | 1.681 | 1.755 | 268 |
| 656 | 1.674 | 1.731 | 223 |
| 1064 | 1.657 | 1.677 | 114 |
| 1550 | 1.652 | 1.661 | 74 |
| 2500 | 1.650 | 1.653 | 44 |

#### As a solar absorber

A film of thickness d with a mirror behind it absorbs the share 1 − exp(−2αd) of each energy in the standard spectrum AM1.5G (ASTM G173, 1000 W/m²), which gives its short-circuit current J. Its dark current is taken as the emission of a perfect absorber with its gap of 3.8192 eV, without spin–orbit coupling, at 300 K: J₀ = 2πq (kT)³ (x² + 2x + 2) exp(−x)/(h³c²) = 4.19e-58 mA/cm², with q the electron's charge and x the gap over kT. So a weak edge lowers the current, and isn't allowed to raise the open-circuit voltage, V = kT ln(J/J₀ + 1)/q. The efficiency is the greatest power on the diode's curve, J × V × the fill factor, over the sunlight's. All the sunlight above the gap would give 0.1 mA/cm² and 0.2%, which is Shockley and Queisser's limit. Defects, reflection and transport are left out.

| Thickness (nm) | J (mA/cm²) | Share of the light above the gap (%) | V (V) | Fill factor | Efficiency (%) |
| --- | --- | --- | --- | --- | --- |
| 50 | 0.00 | 4 | 3.264 | 0.954 | 0.0 |
| 100 | 0.00 | 7 | 3.276 | 0.954 | 0.0 |
| 200 | 0.01 | 9 | 3.285 | 0.954 | 0.0 |
| 500 | 0.01 | 12 | 3.292 | 0.954 | 0.0 |
| 1000 | 0.01 | 14 | 3.295 | 0.954 | 0.0 |
| 2000 | 0.01 | 15 | 3.297 | 0.954 | 0.0 |
| 5000 | 0.01 | 15 | 3.298 | 0.954 | 0.0 |

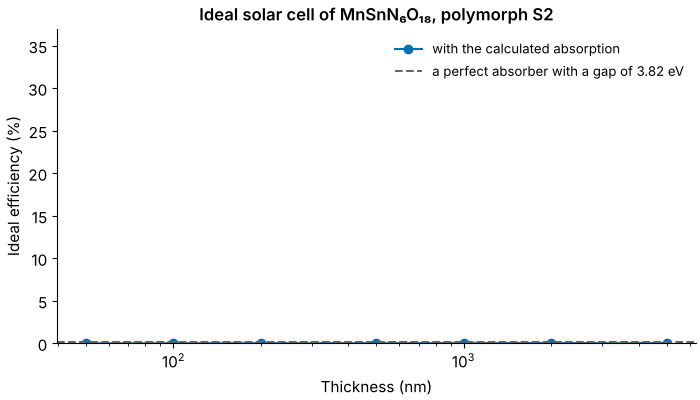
An ideal solar cell's efficiency against the film's thickness, with two passes of the light and a perfect absorber's dark current.

#### Error bars

Each value was found again from the coarser mesh's spectrum, and with the gap raised by its own error bar. Its error bar is the root of the sum of the two changes' squares. That covers the sampling of the Brillouin zone alone. The last column has each value with r²SCAN+rVV10+U's own gap, and so shows how much it hangs on the functional. Neither covers excitons, local fields or the lattice's motion.

|  | Finer mesh | Coarser mesh | Gap raised by its error bar | ± | Shifted by 1.37 eV | With no shift |
| --- | --- | --- | --- | --- | --- | --- |
| Mean electronic permittivity after the shift | 2.716 | 2.716 | 2.704 | 0.012 | 2.681 | 2.956 |
| Least principal permittivity | 2.431 | 2.430 | 2.422 | 0.009 | 2.403 | 2.619 |
| Greatest principal permittivity | 3.094 | 3.092 | 3.079 | 0.015 | 3.049 | 3.405 |
| Mean index at 589 nm | 1.6786 | 1.6786 | 1.6741 | 0.0045 | 1.6652 | 1.7796 |
| Birefringence at 589 nm without local fields | 0.2133 | 0.2131 | 0.2116 | 0.0017 | 0.2083 | 0.2460 |
| Abbe number | 27.1 | 27.1 | 27.9 | 0.8 | 29.5 | 11.9 |
| Energy at which absorption first reaches 1 per µm (eV) | 3.980 | 3.985 | 4.046 | 0.066 | 4.184 | 2.819 |
| Absorption 0.5 eV above the least direct gap (1/µm) | 2.01 | 2.34 | 2.04 | 0.33 | 2.11 | 1.46 |
| Absorption 1 eV above the least direct gap (1/µm) | 0.05 | 0.04 | 0.05 | 0.01 | 0.05 | 0.02 |
| Ideal solar efficiency of a 500 nm film (%) | 0.03 | 0.02 | 0.01 | 0.02 | 0.00 | 5.42 |
| Ideal solar efficiency of a 2 µm film (%) | 0.03 | 0.03 | 0.01 | 0.03 | 0.00 | 6.41 |
| Solar limit of a perfect absorber with the same gap (%) | 0.22 | 0.22 | 0.11 | 0.11 | 0.01 | 9.71 |
| Reflectance at 589 nm (%) | 6.44 | 6.44 | 6.37 | 0.06 | 6.25 | 7.88 |

The error bar of HSE06's gaps is the 0.0676 eV between its two meshes, and covers the mesh alone.

#### Limits

The least gap is 0.15 eV under the least direct one, and absorption between the two, which needs a phonon, a turned spin or both, is left out.

The shift rests on HSE06. Another hybrid can give another gap, which the error bars don't cover.

Local fields differ between the axes, so they can change the birefringence by far more than its error bar here. A self-consistent response to a field includes them, and this spectrum doesn't.

Transitions within an open shell (d–d or f–f), which are weak but can set a crystal's colour, aren't described by independent electrons. Nor are the multiplets and the pull of a hole left in such a shell, so an edge that starts on one is rough.



Further known sources of error: the limited number of empty bands.

## Carrier masses of MnSnN6O18 (S2)

The bands are VASP's, in r²SCAN, with a Hubbard U where the polymorph has one.

The values are those of state S2, which stands for the polymorph.

### The bands

The cell, in Å, is the one relaxed in r²SCAN+rVV10, with 26 atoms. Tensors below are in its Cartesian frame, directions in square brackets are the nearest short multiples of its vectors, within 8°, and k-points are fractions of its reciprocal vectors.

```
    6.8001     0.0050    -0.0289
    1.2872     7.2101    -0.0071
    2.1498     2.1583     6.8396
```

The density was found in r²SCAN+U without spin–orbit coupling, in VASP, with plane waves to 500 eV on a 4×4×4 mesh. rVV10, which serves the forces, is left out. U − J is 2.2 eV on Mn d, as fixed by matching HSE06's moment in this compound. The moments were started parallel, which needn't be the lowest order, and the cell ended with 5.0 μB. That state is kept at every temperature. That parts the two spins' edges by 1125 meV for holes and 78 meV for electrons. Once heat disorders the moments both spins would count alike, which can double a band's effective density of states and add up to (k/e) ln 2 to the size of its Seebeck coefficient.

VASP printed these iterations, with the energy, its change and the residuals:

```
       N       E                     dE             d eps       ncg     rms          rms(c)
DAV:   1     0.215721649795E+04    0.21572E+04   -0.82681E+04 31584   0.497E+03
DAV:   2     0.835734888843E+02   -0.20736E+04   -0.19390E+04 30504   0.151E+03
DAV:   3    -0.270534322358E+03   -0.35411E+03   -0.34349E+03 31576   0.377E+02
DAV:   4    -0.292703170120E+03   -0.22169E+02   -0.21543E+02 31504   0.855E+01
DAV:   5    -0.293757652622E+03   -0.10545E+01   -0.10134E+01 24488   0.151E+01
DAV:   6    -0.293982794474E+03   -0.22514E+00   -0.21804E+00 26776   0.792E+00    0.466E+01
DAV:   7    -0.219982285568E+03    0.74001E+02   -0.53478E+01 28600   0.791E+01    0.264E+01
DAV:   8    -0.218191546207E+03    0.17907E+01   -0.78035E+00 31012   0.377E+01    0.196E+01
DAV:   9    -0.217192516458E+03    0.99903E+00   -0.84055E+00 29872   0.505E+01    0.102E+01
DAV:  10    -0.217526784388E+03   -0.33427E+00   -0.14574E+00 29576   0.199E+01    0.635E+00
DAV:  11    -0.217611534860E+03   -0.84750E-01   -0.39898E-01 30844   0.969E+00    0.230E+00
DAV:  12    -0.217621950891E+03   -0.10416E-01   -0.13728E-01 28550   0.775E+00    0.174E+00
DAV:  13    -0.217625733965E+03   -0.37831E-02   -0.22319E-02 29942   0.242E+00    0.109E+00
DAV:  14    -0.217624760936E+03    0.97303E-03   -0.89372E-03 29630   0.193E+00    0.634E-01
DAV:  15    -0.217624810264E+03   -0.49327E-04   -0.33944E-03 28966   0.877E-01    0.316E-01
DAV:  16    -0.217624613324E+03    0.19694E-03   -0.99417E-04 29854   0.316E-01    0.144E-01
DAV:  17    -0.217624638465E+03   -0.25141E-04   -0.20251E-04 17990   0.268E-01    0.579E-02
DAV:  18    -0.217624636759E+03    0.17063E-05   -0.74104E-05 13470   0.211E-01    0.139E-02
DAV:  19    -0.217624658046E+03   -0.21287E-04   -0.30271E-05 11424   0.848E-02    0.826E-03
DAV:  20    -0.217624636106E+03    0.21939E-04   -0.20317E-05 10606   0.912E-02    0.576E-03
DAV:  21    -0.217624637316E+03   -0.12094E-05   -0.14099E-05 10494   0.679E-02
   1 F= -.21762464E+03 E0= -.21762464E+03  d E =-.259352E-41  mag=     4.9999
```

Transport needs the bands' slopes within a few kT of each edge, which a uniform mesh smooths over where a valley is narrow. So the levels were found on a 6×6×6 mesh. No band bends sharply enough near an edge to need a finer spacing there. The mesh has 112 distinct k-points. 4 valence and 12 conduction levels come within 1.2 eV of the edges, and BoltzTraP2 fitted each by a Fourier series that reaches 76 Å in real space. The density, the levels and the fit took 2663 s on 16 CPUs (AMD EPYC).

These are the levels in eV that VASP returned at those k-points, beginning with the nearest to either edge. V1 is the highest valence level and C1 the lowest conduction level.

| k | V3 | V2 | V1 | C1 | C2 | C3 |
| --- | --- | --- | --- | --- | --- | --- |
| (0.5, 0.5, 0) | −0.4352 | 0.5788 | 0.7469 | 3.4596 | 3.5722 | 3.8578 |
| (0.5, 0, 0.5) | −0.4568 | 0.5118 | 0.5999 | 3.4081 | 3.6330 | 3.6838 |
| (0.333, 0.333, 0) | −0.4246 | 0.5401 | 0.7417 | 3.4743 | 3.5562 | 3.8047 |
| (0.5, 0, 0.333) | −0.4302 | 0.5383 | 0.5830 | 3.4162 | 3.5733 | 3.7531 |
| (0.333, −0.167, 0.5) | −0.4463 | 0.5336 | 0.5791 | 3.4177 | 3.6237 | 3.7386 |
| (0.333, 0, −0.333) | −0.4156 | 0.5607 | 0.5939 | 3.4179 | 3.5952 | 3.7387 |
| (0.5, 0.167, −0.333) | −0.4398 | 0.5642 | 0.5988 | 3.4214 | 3.6075 | 3.7349 |
| (0.167, 0.167, 0) | −0.4582 | 0.4671 | 0.7297 | 3.5042 | 3.5357 | 3.7074 |
| (0.5, 0.5, 0.167) | −0.4302 | 0.5630 | 0.7285 | 3.4770 | 3.5589 | 3.8152 |
| (0.333, 0, 0.5) | −0.4297 | 0.5478 | 0.5833 | 3.4304 | 3.6315 | 3.6954 |
| (0.333, 0.333, 0.167) | −0.4241 | 0.5002 | 0.7235 | 3.4925 | 3.5254 | 3.7602 |
| (0, 0, 0) | −0.4713 | 0.4360 | 0.7232 | 3.5150 | 3.5324 | 3.6811 |
| (0.5, 0.167, 0.5) | −0.4531 | 0.5476 | 0.5807 | 3.4315 | 3.5906 | 3.7345 |
| (0.333, 0.333, −0.167) | −0.4195 | 0.5672 | 0.7228 | 3.4801 | 3.5809 | 3.7742 |
| (0.5, 0.167, −0.167) | −0.4085 | 0.5775 | 0.6191 | 3.4365 | 3.5494 | 3.8116 |
| (0.333, 0.5, 0) | −0.4171 | 0.5634 | 0.7179 | 3.4891 | 3.5768 | 3.8553 |
| (0.333, −0.167, 0.333) | −0.4460 | 0.5389 | 0.5833 | 3.4381 | 3.6190 | 3.7327 |
| (0.333, −0.167, −0.333) | −0.4226 | 0.5179 | 0.6024 | 3.4394 | 3.5716 | 3.7573 |
| (0.5, 0.333, 0) | −0.4322 | 0.5688 | 0.7144 | 3.4664 | 3.5470 | 3.8269 |
| (0.167, 0.333, 0) | −0.4073 | 0.5007 | 0.7118 | 3.5286 | 3.5736 | 3.7701 |
| (0.167, 0.167, −0.167) | −0.4257 | 0.5159 | 0.7113 | 3.5028 | 3.5732 | 3.6898 |
| (0.167, 0.167, 0.167) | −0.4543 | 0.4510 | 0.7112 | 3.5164 | 3.5255 | 3.6937 |
| (0.333, 0.5, −0.167) | −0.4342 | 0.5592 | 0.7077 | 3.5304 | 3.5689 | 3.7530 |
| (0.5, 0.333, −0.167) | −0.4265 | 0.5828 | 0.6893 | 3.4471 | 3.5776 | 3.8253 |
| (0.333, −0.333, 0.333) | −0.4262 | 0.5567 | 0.5937 | 3.4479 | 3.6151 | 3.7775 |
| (0.333, 0.167, −0.333) | −0.4148 | 0.5762 | 0.6376 | 3.4482 | 3.6014 | 3.7241 |
| (0.167, −0.167, 0.5) | −0.4102 | 0.5312 | 0.5997 | 3.4483 | 3.6535 | 3.7191 |
| (0.333, 0.167, −0.167) | −0.4144 | 0.5572 | 0.6835 | 3.4483 | 3.5611 | 3.7488 |
| (0, 0, 0.167) | −0.4560 | 0.4640 | 0.7049 | 3.5339 | 3.5533 | 3.6435 |
| (0.333, 0.167, 0) | −0.4239 | 0.5145 | 0.7038 | 3.4845 | 3.5135 | 3.7095 |
| (0.333, −0.333, 0.5) | −0.4452 | 0.5335 | 0.5937 | 3.4534 | 3.5835 | 3.8024 |
| (0, 0.167, 0) | −0.4532 | 0.4558 | 0.7001 | 3.5411 | 3.5488 | 3.6988 |
| (0.5, 0.333, 0.167) | −0.4462 | 0.5354 | 0.6999 | 3.5131 | 3.5172 | 3.7075 |
| (0.167, 0, −0.333) | −0.4045 | 0.5369 | 0.6484 | 3.4562 | 3.6092 | 3.6921 |
| (0.333, 0.5, 0.167) | −0.4066 | 0.5387 | 0.6977 | 3.4746 | 3.5760 | 3.8636 |
| (0.167, 0.333, 0.167) | −0.4136 | 0.4727 | 0.6974 | 3.5092 | 3.5662 | 3.7903 |
| (0.5, 0.167, 0.333) | −0.4397 | 0.5414 | 0.5845 | 3.4577 | 3.5292 | 3.7488 |
| (0.167, 0.333, −0.167) | −0.4024 | 0.5352 | 0.6958 | 3.5608 | 3.5952 | 3.7012 |
| (0.167, −0.333, 0.5) | −0.4312 | 0.4975 | 0.6118 | 3.4589 | 3.6480 | 3.7935 |
| (0.167, 0, 0) | −0.4392 | 0.4642 | 0.6955 | 3.5152 | 3.5171 | 3.6730 |
| (0.5, 0, 0.167) | −0.3940 | 0.5362 | 0.6013 | 3.4603 | 3.5112 | 3.7403 |
| (0.167, −0.167, −0.333) | −0.4133 | 0.5066 | 0.6293 | 3.4606 | 3.6152 | 3.7184 |
| (0.333, 0, −0.167) | −0.3946 | 0.5305 | 0.6346 | 3.4610 | 3.5349 | 3.7063 |
| (0.5, 0.333, −0.333) | −0.4295 | 0.5642 | 0.6480 | 3.4619 | 3.5782 | 3.7674 |
| (0.333, 0, 0.333) | −0.4328 | 0.5468 | 0.5729 | 3.4626 | 3.5643 | 3.7102 |
| (0.5, 0.5, 0.333) | −0.4263 | 0.5289 | 0.6900 | 3.5170 | 3.5273 | 3.7074 |
| (0, 0.167, 0.167) | −0.4406 | 0.4600 | 0.6898 | 3.5236 | 3.5655 | 3.6907 |
| (0.333, −0.333, 0.167) | −0.4206 | 0.5660 | 0.6296 | 3.4675 | 3.5876 | 3.8328 |
| (0.333, 0.333, −0.333) | −0.4220 | 0.5567 | 0.6849 | 3.5184 | 3.5748 | 3.6986 |
| (0.333, 0.333, 0.333) | −0.4282 | 0.4890 | 0.6847 | 3.5144 | 3.5282 | 3.6879 |
| (0.333, −0.167, 0.167) | −0.4203 | 0.5597 | 0.5834 | 3.4702 | 3.5487 | 3.8022 |
| (0.167, 0, −0.167) | −0.4210 | 0.4983 | 0.6840 | 3.4894 | 3.5568 | 3.6715 |
| (0.167, 0, 0.5) | −0.4014 | 0.5489 | 0.6186 | 3.4726 | 3.6286 | 3.6705 |
| (0.333, 0.167, 0.167) | −0.4423 | 0.4896 | 0.6802 | 3.4931 | 3.5108 | 3.6816 |
| (0.333, 0.5, −0.333) | −0.4428 | 0.5299 | 0.6781 | 3.5529 | 3.5753 | 3.6554 |
| (0, 0.167, −0.167) | −0.4388 | 0.4938 | 0.6780 | 3.5750 | 3.5859 | 3.6299 |
| (0.167, −0.333, 0.333) | −0.4109 | 0.5368 | 0.5817 | 3.4786 | 3.6536 | 3.7727 |
| (0.167, 0.167, −0.333) | −0.3980 | 0.5437 | 0.6756 | 3.5008 | 3.6072 | 3.6750 |
| (0.167, 0.333, −0.333) | −0.4057 | 0.5318 | 0.6732 | 3.5921 | 3.6098 | 3.6364 |
| (0.167, 0.167, 0.333) | −0.4385 | 0.4859 | 0.6731 | 3.5525 | 3.5633 | 3.6187 |
| (0.333, 0.5, 0.333) | −0.4129 | 0.5149 | 0.6623 | 3.4836 | 3.5592 | 3.7905 |
| (0.167, 0, 0.167) | −0.4521 | 0.4742 | 0.6700 | 3.5246 | 3.5362 | 3.6591 |
| (0.5, 0.5, 0.5) | −0.4258 | 0.5104 | 0.6697 | 3.5099 | 3.5445 | 3.6576 |
| (0, 0, 0.333) | −0.4120 | 0.5124 | 0.6690 | 3.5171 | 3.5979 | 3.6398 |
| (0.167, 0.333, 0.333) | −0.4277 | 0.4799 | 0.6689 | 3.5180 | 3.5771 | 3.7321 |
| (0.5, 0, 0) | −0.3781 | 0.5169 | 0.6279 | 3.4859 | 3.5198 | 3.6475 |
| (0.167, 0.5, 0.333) | −0.4120 | 0.5058 | 0.6222 | 3.4881 | 3.6254 | 3.8357 |
| (0.333, 0.167, 0.5) | −0.4279 | 0.5528 | 0.6130 | 3.4889 | 3.5763 | 3.6726 |
| (0.333, 0.333, 0.5) | −0.4328 | 0.5187 | 0.6644 | 3.5379 | 3.5644 | 3.6359 |
| (0, 0, 0.5) | −0.3904 | 0.5310 | 0.6535 | 3.4904 | 3.6272 | 3.6607 |
| (0.333, 0, 0.167) | −0.4181 | 0.5207 | 0.6098 | 3.4905 | 3.5050 | 3.7194 |
| (0, 0.167, 0.333) | −0.4224 | 0.4927 | 0.6632 | 3.5083 | 3.6086 | 3.6741 |
| (0.5, 0.167, 0) | −0.3947 | 0.5398 | 0.6532 | 3.4918 | 3.5045 | 3.7112 |
| (0.5, 0.333, 0.5) | −0.4375 | 0.5331 | 0.6295 | 3.4925 | 3.5352 | 3.7124 |
| (0.333, −0.333, −0.167) | −0.4294 | 0.5297 | 0.6619 | 3.5425 | 3.5590 | 3.6786 |
| (0, 0.5, 0.5) | −0.4562 | 0.4695 | 0.6358 | 3.4937 | 3.6803 | 3.8114 |
| (0.167, 0.333, 0.5) | −0.4275 | 0.5040 | 0.6609 | 3.5573 | 3.5982 | 3.6629 |
| (0.167, −0.167, 0.333) | −0.4192 | 0.5479 | 0.5815 | 3.4942 | 3.6272 | 3.6940 |
| (0.333, 0, 0) | −0.3962 | 0.5083 | 0.6441 | 3.4942 | 3.5175 | 3.6561 |
| (0.167, 0.5, 0) | −0.3915 | 0.5299 | 0.6594 | 3.5659 | 3.5902 | 3.7881 |
| (0.5, 0.167, 0.167) | −0.4101 | 0.5205 | 0.6363 | 3.4969 | 3.5121 | 3.6664 |
| (0.5, 0.333, 0.333) | −0.4433 | 0.5168 | 0.6576 | 3.5078 | 3.5258 | 3.6702 |
| (0.167, 0.5, −0.167) | −0.4112 | 0.5319 | 0.6567 | 3.5973 | 3.6144 | 3.6936 |
| (0.333, −0.333, 0) | −0.4193 | 0.5610 | 0.6567 | 3.5069 | 3.5513 | 3.8132 |
| (0.167, 0.167, 0.5) | −0.4058 | 0.5289 | 0.6560 | 3.5354 | 3.5966 | 3.6324 |
| (0, 0.167, 0.5) | −0.3972 | 0.5196 | 0.6461 | 3.4989 | 3.6404 | 3.6731 |
| (0, 0.333, 0.5) | −0.4220 | 0.4884 | 0.6379 | 3.4997 | 3.6665 | 3.7379 |
| (0.167, 0.5, 0.5) | −0.4458 | 0.4896 | 0.6359 | 3.5004 | 3.6246 | 3.7863 |
| (0, 0.333, 0) | −0.4050 | 0.4935 | 0.6536 | 3.5823 | 3.5987 | 3.7255 |
| (0.167, −0.333, −0.333) | −0.4374 | 0.4835 | 0.6354 | 3.5011 | 3.6189 | 3.7540 |
| (0.167, 0.5, −0.333) | −0.4409 | 0.5018 | 0.6526 | 3.5657 | 3.6155 | 3.7064 |
| (0.333, 0.5, 0.5) | −0.4316 | 0.5106 | 0.6523 | 3.5227 | 3.5444 | 3.7055 |
| (0, 0.333, 0.167) | −0.4176 | 0.4842 | 0.6483 | 3.5493 | 3.5977 | 3.7592 |
| (0.333, −0.333, −0.333) | −0.4518 | 0.5114 | 0.6345 | 3.5070 | 3.5540 | 3.7099 |
| (0, 0.167, −0.333) | −0.3998 | 0.5283 | 0.6471 | 3.5384 | 3.6214 | 3.6462 |
| (0, 0.333, 0.333) | −0.4336 | 0.4814 | 0.6412 | 3.5081 | 3.6405 | 3.7587 |
| (0.167, −0.167, −0.167) | −0.4135 | 0.4930 | 0.6464 | 3.5222 | 3.5619 | 3.6792 |
| (0.167, −0.167, 0) | −0.4248 | 0.4941 | 0.6427 | 3.5337 | 3.5514 | 3.6961 |
| (0.167, 0.5, 0.167) | −0.3908 | 0.5148 | 0.6426 | 3.5185 | 3.6075 | 3.8405 |
| (0.333, −0.167, 0) | −0.3967 | 0.5283 | 0.6237 | 3.5121 | 3.5208 | 3.7077 |
| (0.333, 0.167, 0.333) | −0.4447 | 0.5097 | 0.6349 | 3.5158 | 3.5181 | 3.6667 |
| (0.333, −0.167, −0.167) | −0.3982 | 0.5075 | 0.6314 | 3.5162 | 3.5273 | 3.6672 |
| (0.167, −0.333, −0.167) | −0.4233 | 0.5052 | 0.6363 | 3.5795 | 3.5806 | 3.7000 |
| (0, 0.333, −0.167) | −0.3969 | 0.5191 | 0.6355 | 3.6092 | 3.6161 | 3.6713 |
| (0, 0.5, 0.333) | −0.4241 | 0.4899 | 0.6262 | 3.5213 | 3.6596 | 3.7959 |
| (0, 0.5, 0) | −0.3812 | 0.5117 | 0.6303 | 3.5995 | 3.6345 | 3.7273 |
| (0.167, 0, 0.333) | −0.4278 | 0.5198 | 0.6292 | 3.5389 | 3.5750 | 3.6225 |
| (0, 0.333, −0.333) | −0.3998 | 0.5179 | 0.6257 | 3.5415 | 3.6520 | 3.7039 |
| (0.167, −0.333, 0) | −0.4138 | 0.5263 | 0.6244 | 3.5688 | 3.5778 | 3.7519 |
| (0.167, −0.333, 0.167) | −0.4072 | 0.5350 | 0.6024 | 3.5318 | 3.6046 | 3.7756 |
| (0, 0.5, 0.167) | −0.3924 | 0.5133 | 0.6212 | 3.5882 | 3.6190 | 3.7510 |
| (0.167, −0.167, 0.167) | −0.4458 | 0.5161 | 0.6157 | 3.5399 | 3.5621 | 3.7024 |

BoltzTraP2 returned 0.7469 eV for the valence band's top and 3.4077 eV for the conduction band's bottom. Their difference is a gap of 2.661 eV, against 2.107 eV in the run that relaxed the cell, which had rVV10 and other settings, and no Hubbard term. The gap is left as it is, with no hybrid's correction.

A series can swing between its points, so 40 further k-points beside the edges were calculated and kept out of the fit:

| k | V1 calculated | V1 fitted | C1 calculated | C1 fitted |
| --- | --- | --- | --- | --- |
| (0.162, 0.174, 0.012) | 0.7299 | 0.7299 | 3.5055 | 3.5053 |
| (0.193, 0.148, 0.009) | 0.7266 | 0.7265 | 3.4999 | 3.4992 |
| (0.183, 0.214, −0.032) | 0.7308 | 0.7307 | 3.5046 | 3.5045 |
| (0.235, 0.129, −0.059) | 0.7148 | 0.7145 | 3.4877 | 3.4864 |
| (0.329, 0.007, −0.322) | 0.5983 | 0.5980 | 3.4199 | 3.4198 |
| (0.359, −0.019, −0.325) | 0.5907 | 0.5894 | 3.4160 | 3.4158 |
| (0.349, 0.047, −0.365) | 0.5860 | 0.5946 | 3.4193 | 3.4193 |
| (0.401, −0.038, −0.392) | 0.5871 | 0.5828 | 3.4085 | 3.4087 |
| (0.329, 0.341, 0.012) | 0.7417 | 0.7418 | 3.4760 | 3.4759 |
| (0.359, 0.315, 0.009) | 0.7386 | 0.7386 | 3.4708 | 3.4713 |
| (0.349, 0.381, −0.032) | 0.7420 | 0.7422 | 3.4736 | 3.4733 |
| (0.401, 0.295, −0.059) | 0.7246 | 0.7245 | 3.4577 | 3.4577 |
| (0.329, 0.341, 0.178) | 0.7214 | 0.7214 | 3.4933 | 3.4933 |
| (0.359, 0.315, 0.175) | 0.7183 | 0.7180 | 3.4980 | 3.4985 |
| (0.349, 0.381, 0.135) | 0.7306 | 0.7309 | 3.4818 | 3.4819 |
| (0.401, 0.295, 0.108) | 0.7205 | 0.7201 | 3.4899 | 3.4911 |
| (0.329, −0.159, −0.488) | 0.5798 | 0.5798 | 3.4172 | 3.4171 |
| (0.359, −0.185, −0.491) | 0.5768 | 0.5779 | 3.4189 | 3.4187 |
| (0.349, −0.119, 0.468) | 0.5854 | 0.5812 | 3.4174 | 3.4177 |
| (0.401, −0.205, 0.441) | 0.5810 | 0.5806 | 3.4232 | 3.4234 |
| (0.495, 0.007, 0.345) | 0.5834 | 0.5827 | 3.4161 | 3.4162 |
| (−0.474, −0.019, 0.342) | 0.5882 | 0.5863 | 3.4113 | 3.4116 |
| (−0.484, 0.047, 0.301) | 0.5754 | 0.5802 | 3.4268 | 3.4259 |
| (−0.432, −0.038, 0.274) | 0.5876 | 0.5922 | 3.4180 | 3.4172 |
| (0.495, 0.007, −0.488) | 0.5998 | 0.5997 | 3.4082 | 3.4081 |
| (−0.474, −0.019, −0.491) | 0.5988 | 0.5973 | 3.4102 | 3.4099 |
| (−0.484, 0.047, 0.468) | 0.5958 | 0.5923 | 3.4096 | 3.4097 |
| (−0.432, −0.038, 0.441) | 0.5964 | 0.5916 | 3.4121 | 3.4119 |
| (0.495, 0.174, −0.322) | 0.5994 | 0.6019 | 3.4226 | 3.4225 |
| (−0.474, 0.148, −0.325) | 0.5971 | 0.5931 | 3.4190 | 3.4194 |
| (−0.484, 0.214, −0.365) | 0.5982 | 0.6010 | 3.4302 | 3.4299 |
| (−0.432, 0.129, −0.392) | 0.5961 | 0.5892 | 3.4165 | 3.4172 |
| (0.495, −0.493, 0.012) | 0.7466 | 0.7466 | 3.4595 | 3.4595 |
| (−0.474, 0.481, 0.009) | 0.7446 | 0.7446 | 3.4613 | 3.4609 |
| (−0.484, −0.453, −0.032) | 0.7449 | 0.7450 | 3.4620 | 3.4618 |
| (−0.432, 0.462, −0.059) | 0.7307 | 0.7308 | 3.4621 | 3.4615 |
| (0.495, −0.493, 0.178) | 0.7255 | 0.7254 | 3.4769 | 3.4770 |
| (−0.474, 0.481, 0.175) | 0.7260 | 0.7259 | 3.4886 | 3.4897 |
| (−0.484, −0.453, 0.135) | 0.7321 | 0.7322 | 3.4653 | 3.4638 |
| (−0.432, 0.462, 0.108) | 0.7292 | 0.7292 | 3.4866 | 3.4857 |

Over all the bands, weighted by how near each level is to its edge, the root mean square miss is 1.5 meV. The series doesn't overshoot the calculated edges.

### Valleys and band edges

A valley is a minimum of a band's distance from the gap. Minima with a barrier of under 15 meV between them count as one valley, which is placed at a point of symmetry if it holds one, and its depth is that of its lowest point. These lie within 0.3 eV of their edge. Copies are those that symmetry makes, less any that are joined in that way, and more copies or bands hold more carriers at the same energy. Each band here holds one electron to a cell, since the two spins are counted apart.

| Carriers | k | Depth (eV) | Copies | Bands |
| --- | --- | --- | --- | --- |
| holes | (0.5, 0.5, 0) | 0.000 | 1 | 1 |
| holes | (0.5, 0.5, 0) | 0.161 | 1 | 1 |
| electrons | (0.5, 0, 0.5) | 0.000 | 1 | 1 |
| electrons | (0.5, 0, 0) | 0.078 | 1 | 1 |
| electrons | (−0.15, −0.1, −0.35) | 0.201 | 2 | 1 |
| electrons | (0.5, 0, 0) | 0.240 | 1 | 1 |
| electrons | (0.5, 0, 0.5) | 0.276 | 1 | 1 |

The highest valence band is 0.17 eV wide among the calculated points, and the lowest conduction band 0.23 eV.

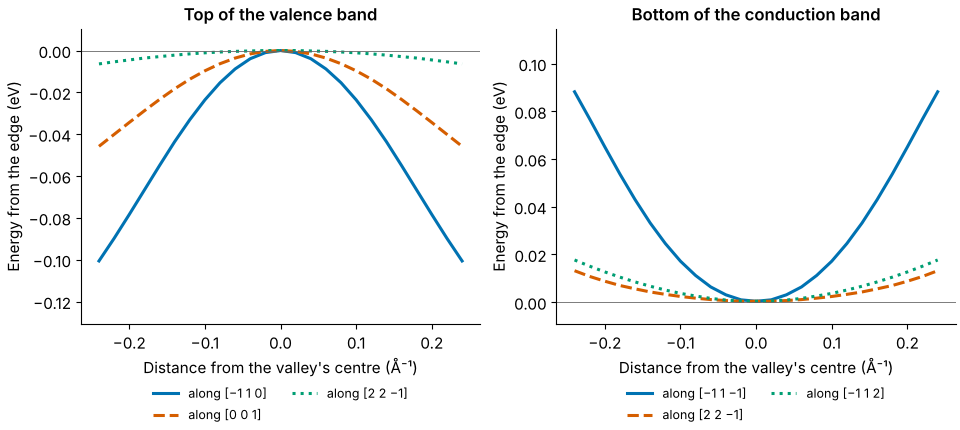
The interpolated bands of MnSnN6O18 (S2) near each edge, in r²SCAN+U, along the three principal axes of that side's conductivity. Thick lines are the band at the edge, and thin ones any of the next three that come into view. The two panels have their own scales.

The band at the holes' edge, in eV from that edge, through k = (0.5, 0.5, 0):

| Distance (Å⁻¹) | Along [−1 1 0] | Along [0 0 1] | Along [2 2 −1] |
| --- | --- | --- | --- |
| −0.24 | −0.1006 | −0.0458 | −0.0064 |
| −0.22 | −0.0898 | −0.0401 | −0.0054 |
| −0.20 | −0.0784 | −0.0344 | −0.0045 |
| −0.18 | −0.0667 | −0.0288 | −0.0036 |
| −0.16 | −0.0550 | −0.0234 | −0.0029 |
| −0.14 | −0.0436 | −0.0183 | −0.0022 |
| −0.12 | −0.0331 | −0.0137 | −0.0016 |
| −0.10 | −0.0236 | −0.0097 | −0.0011 |
| −0.08 | −0.0154 | −0.0063 | −0.0007 |
| −0.06 | −0.0088 | −0.0036 | −0.0004 |
| −0.04 | −0.0039 | −0.0016 | −0.0002 |
| −0.02 | −0.0010 | −0.0004 | 0.0000 |
| 0.00 | 0.0000 | 0.0000 | 0.0000 |
| 0.02 | −0.0010 | −0.0004 | 0.0000 |
| 0.04 | −0.0039 | −0.0016 | −0.0002 |
| 0.06 | −0.0088 | −0.0036 | −0.0004 |
| 0.08 | −0.0154 | −0.0063 | −0.0007 |
| 0.10 | −0.0236 | −0.0097 | −0.0011 |
| 0.12 | −0.0331 | −0.0137 | −0.0016 |
| 0.14 | −0.0436 | −0.0183 | −0.0022 |
| 0.16 | −0.0550 | −0.0234 | −0.0029 |
| 0.18 | −0.0667 | −0.0288 | −0.0036 |
| 0.20 | −0.0784 | −0.0344 | −0.0045 |
| 0.22 | −0.0898 | −0.0401 | −0.0054 |
| 0.24 | −0.1006 | −0.0458 | −0.0064 |

Its rise is its mean move away from the gap at ±0.04 Å⁻¹, and a parabola has m/mₑ = 3.81 eV Å² × k² over that rise. These masses are the fitted series' at this one point, and the next section's average over all the warm carriers.

| Along | Rise (meV) | Mass (mₑ) |
| --- | --- | --- |
| [−1 1 0] | 3.90 | 1.6 |
| [0 0 1] | 1.60 | 3.8 |
| [2 2 −1] | 0.20 | flat |

The band at the electrons' edge, in eV from that edge, through k = (0.5, 0, 0.5):

| Distance (Å⁻¹) | Along [−1 1 −1] | Along [2 2 −1] | Along [−1 1 2] |
| --- | --- | --- | --- |
| −0.24 | 0.0882 | 0.0132 | 0.0177 |
| −0.22 | 0.0768 | 0.0108 | 0.0151 |
| −0.20 | 0.0651 | 0.0088 | 0.0127 |
| −0.18 | 0.0537 | 0.0070 | 0.0105 |
| −0.16 | 0.0430 | 0.0056 | 0.0085 |
| −0.14 | 0.0332 | 0.0043 | 0.0067 |
| −0.12 | 0.0246 | 0.0033 | 0.0051 |
| −0.10 | 0.0172 | 0.0024 | 0.0037 |
| −0.08 | 0.0112 | 0.0017 | 0.0026 |
| −0.06 | 0.0064 | 0.0011 | 0.0016 |
| −0.04 | 0.0031 | 0.0007 | 0.0009 |
| −0.02 | 0.0010 | 0.0004 | 0.0005 |
| 0.00 | 0.0004 | 0.0004 | 0.0004 |
| 0.02 | 0.0010 | 0.0004 | 0.0005 |
| 0.04 | 0.0031 | 0.0007 | 0.0009 |
| 0.06 | 0.0064 | 0.0011 | 0.0016 |
| 0.08 | 0.0112 | 0.0017 | 0.0026 |
| 0.10 | 0.0172 | 0.0024 | 0.0037 |
| 0.12 | 0.0246 | 0.0033 | 0.0051 |
| 0.14 | 0.0332 | 0.0043 | 0.0067 |
| 0.16 | 0.0430 | 0.0056 | 0.0085 |
| 0.18 | 0.0537 | 0.0070 | 0.0105 |
| 0.20 | 0.0651 | 0.0088 | 0.0127 |
| 0.22 | 0.0768 | 0.0108 | 0.0151 |
| 0.24 | 0.0882 | 0.0132 | 0.0177 |

Its rises and masses are found in the same way. A rise that is smaller than the fit's miss gives only a rough mass.

| Along | Rise (meV) | Mass (mₑ) |
| --- | --- | --- |
| [−1 1 −1] | 2.70 | 2.3 |
| [2 2 −1] | 0.30 | 20 |
| [−1 1 2] | 0.50 | 12 |

### Effective masses

The mass that counts for conduction averages over every valley and band that the carriers occupy. With one time τ between collisions, σ = ne²τ/m, so the calculated σ/τ and n give the tensor 1/m without any knowledge of τ.

For holes at 300 K, BoltzTraP2 returned these densities and conductivities, with σ/τ in 10¹⁶ S/(m s):

| Fermi level into the band (eV) | Holes per cm³ | xx | xy | xz | yy | yz | zz |
| --- | --- | --- | --- | --- | --- | --- | --- |
| −0.260 | 1.00×10¹⁶ | 0.0045 | −0.0050 | 0.0009 | 0.0082 | 0.0012 | 0.0035 |
| −0.240 | 2.17×10¹⁶ | 0.0098 | −0.0109 | 0.0020 | 0.0178 | 0.0026 | 0.0077 |
| −0.220 | 4.70×10¹⁶ | 0.0213 | −0.0236 | 0.0044 | 0.0385 | 0.0057 | 0.0166 |
| −0.200 | 1.02×10¹⁷ | 0.0461 | −0.0511 | 0.0095 | 0.0835 | 0.0123 | 0.0360 |
| −0.180 | 2.21×10¹⁷ | 0.1000 | −0.1108 | 0.0206 | 0.1809 | 0.0266 | 0.0781 |
| −0.160 | 4.78×10¹⁷ | 0.2167 | −0.2401 | 0.0446 | 0.3920 | 0.0576 | 0.1692 |
| −0.140 | 1.04×10¹⁸ | 0.4692 | −0.5200 | 0.0966 | 0.8489 | 0.1247 | 0.3663 |
| −0.120 | 2.24×10¹⁸ | 1.0149 | −1.1247 | 0.2089 | 1.8361 | 0.2696 | 0.7921 |
| −0.100 | 4.84×10¹⁸ | 2.1896 | −2.4269 | 0.4505 | 3.9610 | 0.5810 | 1.7083 |
| −0.080 | 1.04×10¹⁹ | 4.6992 | −5.2092 | 0.9657 | 8.4987 | 1.2442 | 3.6627 |
| −0.060 | 2.22×10¹⁹ | 9.9736 | −11.0595 | 2.0446 | 18.0285 | 2.6280 | 7.7579 |
| −0.040 | 4.66×10¹⁹ | 20.7005 | −22.9686 | 4.2219 | 37.3806 | 5.4006 | 16.0336 |
| −0.020 | 9.46×10¹⁹ | 41.2065 | −45.7717 | 8.3140 | 74.2708 | 10.5413 | 31.6486 |

Between those rows, the 1.0×10¹⁷ holes per cm³ of a net doping of 10¹⁷ have this σ/τ, in the same unit:

```
    0.045292    -0.050194     0.009327
   -0.050194     0.081951     0.012042
    0.009327     0.012042     0.035366
```

Dividing by ne²/mₑ = 0.2818, also in that unit, gives 1/m in 1/mₑ:

```
    0.16073    -0.17812     0.03310
   -0.17812     0.29082     0.04273
    0.03310     0.04273     0.12550
```

Its principal masses are 2.4 along [−1 1 0], 6.7 along [0 0 1] and over 30 along [2 2 −1]. The conductivity mass of grains side by side is their harmonic mean, 5.20 mₑ. The Fermi level lies 0.200 eV from the edge, inside the gap, where one parabolic band of free electrons would hold 1.08×10¹⁶ per cm³. The density-of-states mass is therefore (1.00×10¹⁷/1.08×10¹⁶)^(2/3) = 4.42 mₑ.

With four different tenths of the k-points left out of the fit, though never the two at the edges, the conductivity mass is 5.158, 5.206, 5.200 and 5.204. Its largest change, 0.041 mₑ, is taken as the error from the sampling.

For electrons at 300 K, BoltzTraP2 returned these densities and conductivities, with σ/τ in 10¹⁶ S/(m s):

| Fermi level into the band (eV) | Electrons per cm³ | xx | xy | xz | yy | yz | zz |
| --- | --- | --- | --- | --- | --- | --- | --- |
| −0.261 | 1.12×10¹⁶ | 0.0070 | −0.0029 | 0.0037 | 0.0046 | −0.0027 | 0.0057 |
| −0.241 | 2.42×10¹⁶ | 0.0151 | −0.0063 | 0.0080 | 0.0101 | −0.0059 | 0.0125 |
| −0.221 | 5.26×10¹⁶ | 0.0328 | −0.0136 | 0.0173 | 0.0218 | −0.0129 | 0.0270 |
| −0.201 | 1.14×10¹⁷ | 0.0710 | −0.0295 | 0.0374 | 0.0473 | −0.0279 | 0.0585 |
| −0.181 | 2.47×10¹⁷ | 0.1539 | −0.0638 | 0.0811 | 0.1025 | −0.0604 | 0.1268 |
| −0.161 | 5.35×10¹⁷ | 0.3334 | −0.1383 | 0.1757 | 0.2220 | −0.1309 | 0.2748 |
| −0.141 | 1.16×10¹⁸ | 0.7220 | −0.2996 | 0.3805 | 0.4806 | −0.2835 | 0.5952 |
| −0.121 | 2.51×10¹⁸ | 1.5618 | −0.6479 | 0.8231 | 1.0394 | −0.6134 | 1.2878 |
| −0.101 | 5.41×10¹⁸ | 3.3710 | −1.3980 | 1.7767 | 2.2419 | −1.3243 | 2.7803 |
| −0.081 | 1.16×10¹⁹ | 7.2403 | −3.0006 | 3.8164 | 4.8080 | −2.8463 | 5.9748 |
| −0.061 | 2.48×10¹⁹ | 15.3934 | −6.3703 | 8.1156 | 10.1903 | −6.0595 | 12.7171 |
| −0.041 | 5.19×10¹⁹ | 32.0702 | −13.2323 | 16.9153 | 21.0952 | −12.6571 | 26.5516 |

Between those rows, the 1.0×10¹⁷ electrons per cm³ of a net doping of 10¹⁷ have this σ/τ, in the same unit:

```
    0.062320    -0.025860     0.032843
   -0.025860     0.041498    -0.024469
    0.032843    -0.024469     0.051374
```

Dividing by ne²/mₑ = 0.2818, also in that unit, gives 1/m in 1/mₑ:

```
    0.22115    -0.09177     0.11655
   -0.09177     0.14726    -0.08683
    0.11655    -0.08683     0.18231
```

Its principal masses are 2.6 along [1 −1 1], 11 along [2 2 −1] and 13 along [−1 1 2]. The conductivity mass of grains side by side is their harmonic mean, 5.45 mₑ. The Fermi level lies 0.204 eV from the edge, inside the gap, where one parabolic band of free electrons would hold 9.30×10¹⁵ per cm³. The density-of-states mass is therefore (1.00×10¹⁷/9.30×10¹⁵)^(2/3) = 4.87 mₑ.

With four different tenths of the k-points left out of the fit, though never the two at the edges, the conductivity mass is 5.385, 5.263, 5.347 and 5.391. Its largest change, 0.18 mₑ, is taken as the error from the sampling. BoltzTraP2's four fits and sums, for both carriers, took 9 s on 4 CPUs (AMD EPYC).

Hotter carriers reach further from the edge, where a band is no longer a parabola and other valleys begin:

| Carriers | T (K) | Lightest | Middle | Heaviest | Conductivity mass | Density-of-states mass |
| --- | --- | --- | --- | --- | --- | --- |
| holes | 300 | 2.40 | 6.74 | over 30 | 5.20 | 4.42 |
| holes | 600 | 4.27 | 12.8 | over 30 | 9.22 | 4.50 |
| holes | 900 | 6.73 | 19.8 | over 30 | 14.2 | 4.30 |
| electrons | 300 | 2.59 | 11.3 | 13.2 | 5.45 | 4.87 |
| electrons | 600 | 3.91 | 16.1 | 20.7 | 8.20 | 5.13 |
| electrons | 900 | 5.43 | 21.6 | 26.5 | 11.2 | 5.08 |

### The undoped crystal

A band holds carriers as N = 2(m kT/2πħ²)^(3/2) levels at its edge would, with m the density-of-states mass above. Heat then excites nᵢ = √(N_c N_v) exp(−E_g/2kT) of each kind. The gap is 2.661 eV, as these bands have it, and is kept at its value for atoms at rest.

| T (K) | N_c (per cm³) | N_v (per cm³) | E_g/2kT | nᵢ (per cm³) | Fermi level above the valence top (eV) |
| --- | --- | --- | --- | --- | --- |
| 300 | 2.70×10²⁰ | 2.33×10²⁰ | 51.46 | 0.0112 | 1.329 |
| 600 | 8.25×10²⁰ | 6.77×10²⁰ | 25.73 | 4.99×10⁹ | 1.325 |
| 900 | 1.49×10²¹ | 1.16×10²¹ | 17.15 | 4.67×10¹³ | 1.321 |

### Limits

A mass's error bar is its largest change when a tenth of the k-points is left out of the fit. That covers the sampling alone, and not the functional or the model. Any open shell's filling is the one in which the run settled, and wasn't compared with others. No Boltzmann mobility is given. Moments that heat has disordered would scatter the carriers and change their bands, which this calculation leaves out. Whether the crystal can be doped is a question for its defects.

## Thermoelectric transport in MnSnN6O18 (S2)

The bands are VASP's, in r²SCAN, with a Hubbard U where the polymorph has one.

The values are those of state S2, which stands for the polymorph. The bands, and any rates of scattering, are those of the calculation of the carriers.

### From the bands alone

The Seebeck coefficient S is the mean entropy that a carrier takes with it, over its charge. It depends on how the time between collisions changes with energy, and not on its size, so with few carriers, all of one kind, the bands nearly settle it. Rigid bands are filled to each doping. Two simple models show how much it hangs on the scattering: one time for all carriers, and a rate in proportion to the density of states, as sound waves give. σ/τ is the conductivity for each second of that one time. A mean S is tr(σS)/tr σ, in which each direction counts by its conductivity, so off-diagonal terms can put it outside the three entries shown. The second model's rate can turn the sign of S, which is that model's doing and no prediction. Where heat excites about as many carriers as the doping gives, electrons and holes cancel in S, which then hangs on the gap and on the ratio of their times.

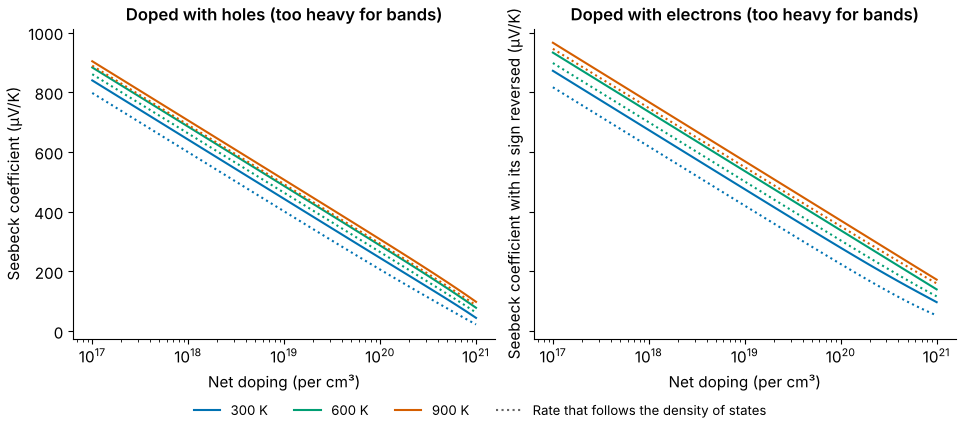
The Seebeck coefficient of MnSnN6O18 (S2) from its bands alone, for grains side by side. Solid lines give every carrier the same time between collisions, and dotted ones a rate of scattering in proportion to the density of states. Where the carriers are too heavy for bands, the values are only formal.

With holes, which are too heavy for band transport, so that these are formal values, BoltzTraP2's sums give the following, with S in μV/K:

| T (K) | Net doping per cm³ | Fermi level into the band (eV) | S xx | S yy | S zz | Mean S | Mean S in the second model | σ/τ (S/(m s)) |
| --- | --- | --- | --- | --- | --- | --- | --- | --- |
| 300 | 10¹⁷ | −0.200 | +861 | +846 | +854 | +840 | +798 | 5.42×10¹⁴ |
| 300 | 3×10¹⁷ | −0.172 | +766 | +752 | +760 | +745 | +703 | 1.63×10¹⁵ |
| 300 | 10¹⁸ | −0.141 | +662 | +648 | +656 | +641 | +599 | 5.42×10¹⁵ |
| 300 | 3×10¹⁸ | −0.112 | +568 | +553 | +561 | +547 | +505 | 1.62×10¹⁶ |
| 300 | 10¹⁹ | −0.081 | +464 | +450 | +458 | +443 | +401 | 5.39×10¹⁶ |
| 300 | 3×10¹⁹ | −0.052 | +371 | +356 | +364 | +348 | +307 | 1.60×10¹⁷ |
| 300 | 10²⁰ | −0.018 | +270 | +255 | +262 | +245 | +206 | 5.17×10¹⁷ |
| 300 | 3×10²⁰ | +0.017 | +183 | +167 | +171 | +151 | +117 | 1.40×10¹⁸ |
| 300 | 10²¹ | +0.070 | +87 | +65 | +72 | +44 | +22 | 3.21×10¹⁸ |
| 600 | 10¹⁷ | −0.456 | +920 | +899 | +910 | +883 | +860 | 3.06×10¹⁴ |
| 600 | 3×10¹⁷ | −0.399 | +825 | +805 | +816 | +788 | +766 | 9.17×10¹⁴ |
| 600 | 10¹⁸ | −0.337 | +721 | +701 | +712 | +685 | +662 | 3.06×10¹⁵ |
| 600 | 3×10¹⁸ | −0.280 | +627 | +606 | +617 | +590 | +567 | 9.16×10¹⁵ |
| 600 | 10¹⁹ | −0.218 | +523 | +502 | +513 | +486 | +464 | 3.05×10¹⁶ |
| 600 | 3×10¹⁹ | −0.160 | +428 | +407 | +419 | +391 | +369 | 9.06×10¹⁶ |
| 600 | 10²⁰ | −0.096 | +324 | +303 | +314 | +287 | +265 | 2.94×10¹⁷ |
| 600 | 3×10²⁰ | −0.034 | +228 | +206 | +218 | +190 | +170 | 8.13×10¹⁷ |
| 600 | 10²¹ | +0.047 | +119 | +91 | +110 | +78 | +62 | 2.01×10¹⁸ |
| 900 | 10¹⁷ | −0.726 | +935 | +914 | +928 | +904 | +889 | 1.99×10¹⁴ |
| 900 | 3×10¹⁷ | −0.641 | +840 | +819 | +833 | +809 | +794 | 5.97×10¹⁴ |
| 900 | 10¹⁸ | −0.547 | +736 | +715 | +729 | +705 | +691 | 1.99×10¹⁵ |
| 900 | 3×10¹⁸ | −0.462 | +642 | +621 | +634 | +611 | +596 | 5.96×10¹⁵ |
| 900 | 10¹⁹ | −0.369 | +538 | +517 | +531 | +507 | +492 | 1.98×10¹⁶ |
| 900 | 3×10¹⁹ | −0.283 | +443 | +422 | +436 | +412 | +397 | 5.91×10¹⁶ |
| 900 | 10²⁰ | −0.188 | +339 | +317 | +331 | +307 | +293 | 1.92×10¹⁷ |
| 900 | 3×10²⁰ | −0.097 | +242 | +219 | +235 | +210 | +197 | 5.39×10¹⁷ |
| 900 | 10²¹ | +0.015 | +130 | +103 | +123 | +98 | +87 | 1.41×10¹⁸ |

With four different tenths of the k-points left out of the fit, the mean S at 300 K and 10¹⁹ holes per cm³ is +442.8, +442.2, +442.0 and +442.9.

With electrons, which are too heavy for band transport, so that these are formal values, BoltzTraP2's sums give the following, with S in μV/K:

| T (K) | Net doping per cm³ | Fermi level into the band (eV) | S xx | S yy | S zz | Mean S | Mean S in the second model | σ/τ (S/(m s)) |
| --- | --- | --- | --- | --- | --- | --- | --- | --- |
| 300 | 10¹⁷ | −0.204 | −878 | −849 | −881 | −872 | −817 | 5.17×10¹⁴ |
| 300 | 3×10¹⁷ | −0.176 | −783 | −755 | −787 | −777 | −722 | 1.55×10¹⁵ |
| 300 | 10¹⁸ | −0.145 | −680 | −651 | −683 | −673 | −618 | 5.17×10¹⁵ |
| 300 | 3×10¹⁸ | −0.116 | −585 | −556 | −588 | −579 | −524 | 1.55×10¹⁶ |
| 300 | 10¹⁹ | −0.085 | −482 | −453 | −485 | −475 | −420 | 5.16×10¹⁶ |
| 300 | 3×10¹⁹ | −0.056 | −387 | −359 | −390 | −381 | −326 | 1.54×10¹⁷ |
| 300 | 10²⁰ | −0.022 | −286 | −258 | −288 | −279 | −225 | 5.06×10¹⁷ |
| 300 | 3×10²⁰ | +0.012 | −196 | −171 | −196 | −189 | −136 | 1.45×10¹⁸ |
| 300 | 10²¹ | +0.062 | −103 | −91 | −105 | −97 | −53 | 4.05×10¹⁸ |
| 600 | 10¹⁷ | −0.466 | −934 | −930 | −944 | −933 | −898 | 3.44×10¹⁴ |
| 600 | 3×10¹⁷ | −0.409 | −839 | −835 | −850 | −838 | −803 | 1.03×10¹⁵ |
| 600 | 10¹⁸ | −0.347 | −735 | −731 | −746 | −734 | −699 | 3.44×10¹⁵ |
| 600 | 3×10¹⁸ | −0.290 | −641 | −637 | −651 | −640 | −605 | 1.03×10¹⁶ |
| 600 | 10¹⁹ | −0.228 | −537 | −533 | −547 | −536 | −501 | 3.43×10¹⁶ |
| 600 | 3×10¹⁹ | −0.171 | −442 | −439 | −453 | −441 | −407 | 1.02×10¹⁷ |
| 600 | 10²⁰ | −0.107 | −338 | −336 | −349 | −338 | −304 | 3.37×10¹⁷ |
| 600 | 3×10²⁰ | −0.046 | −243 | −243 | −255 | −243 | −211 | 9.71×10¹⁷ |
| 600 | 10²¹ | +0.030 | −138 | −145 | −153 | −140 | −116 | 2.81×10¹⁸ |
| 900 | 10¹⁷ | −0.745 | −959 | −976 | −980 | −966 | −946 | 2.52×10¹⁴ |
| 900 | 3×10¹⁷ | −0.660 | −864 | −881 | −886 | −871 | −851 | 7.56×10¹⁴ |
| 900 | 10¹⁸ | −0.567 | −761 | −778 | −782 | −767 | −747 | 2.52×10¹⁵ |
| 900 | 3×10¹⁸ | −0.482 | −666 | −683 | −687 | −673 | −653 | 7.56×10¹⁵ |
| 900 | 10¹⁹ | −0.388 | −562 | −579 | −584 | −569 | −549 | 2.52×10¹⁶ |
| 900 | 3×10¹⁹ | −0.302 | −467 | −485 | −489 | −474 | −454 | 7.52×10¹⁶ |
| 900 | 10²⁰ | −0.208 | −363 | −381 | −385 | −371 | −351 | 2.48×10¹⁷ |
| 900 | 3×10²⁰ | −0.119 | −268 | −288 | −291 | −276 | −258 | 7.22×10¹⁷ |
| 900 | 10²¹ | −0.013 | −162 | −189 | −189 | −172 | −160 | 2.16×10¹⁸ |

With four different tenths of the k-points left out of the fit, the mean S at 300 K and 10¹⁹ electrons per cm³ is −474.9, −470.1, −473.4 and −473.0.

### Limits

The error bar on a Seebeck coefficient from the bands alone is its largest change when a tenth of the k-points is left out of the fit. That covers the sampling alone, and not the functional or the model. U − J is 2.2 eV on Mn d, as fixed by matching HSE06's moment in this compound. The moments were started parallel, which needn't be the lowest order, and the cell ended with 5.0 μB. That state is kept at every temperature. That parts the two spins' edges by 1125 meV for holes and 78 meV for electrons. Once heat disorders the moments both spins would count alike, which can double a band's effective density of states and add up to (k/e) ln 2 to the size of its Seebeck coefficient. Any open shell's filling is the one in which the run settled, and wasn't compared with others. No power factor is given. Moments that heat has disordered would scatter the carriers and change their bands, which this calculation leaves out. The holes are so heavy that they may hop, and the Seebeck coefficient of a band then doesn't apply. The electrons are so heavy that they may hop, and the Seebeck coefficient of a band then doesn't apply. The bands are taken as rigid, and as they are at 0 K. Whether the crystal can be doped so far, or survives these temperatures, isn't decided here.
